# Simulated properties of Ca5Mg4H14S2, polymorph F1 (part 1 of 3)

The nominal charges in Ca5Mg4H14S2 are Ca +2, Mg +2, H -1 and S -2. A structure search gave the polymorphs and their orderings their names. “The learned potential” is the interatomic potential of that search. PET-MAD and PET-OMat are open learned potentials, and are named wherever they're used. These logs supplement a report on the compound, whose other calculations supply the inputs that aren't derived here.

F1-1, one ordering of polymorph F1, as relaxed in r²SCAN+rVV10 with no U, in fractional coordinates:
P1; a 7.296, b 9.063, c 9.837, α 75.2, β 79.3, γ 78.3
Ca 0.951 0.061 0.064
Ca 0.088 0.347 0.217
Ca 0.408 0.629 0.665
Ca 0.738 0.715 0.266
Ca 0.052 0.015 0.698
Ca 0.449 0.047 0.076
Ca 0.595 0.347 0.208
Ca 0.911 0.648 0.635
Ca 0.234 0.714 0.267
Ca 0.554 0.019 0.698
Mg 0.885 0.997 0.385
Mg 0.747 0.397 0.531
Mg 0.576 0.682 0.954
Mg 0.690 0.304 0.855
Mg 0.372 0.028 0.411
Mg 0.253 0.393 0.531
Mg 0.069 0.682 0.955
Mg 0.184 0.319 0.870
H 0.663 0.633 0.498
H 0.940 0.762 0.399
H 0.873 0.191 0.244
H 0.615 0.738 0.747
H 0.356 0.902 0.594
H 0.783 0.433 0.329
H 0.489 0.404 0.567
H 0.277 0.176 0.620
H 0.700 0.470 0.706
H 0.095 0.104 0.445
H 0.776 0.191 0.655
H 0.033 0.630 0.167
H 0.174 0.197 0.052
H 0.116 0.963 0.243
H 0.176 0.464 0.706
H 0.233 0.631 0.499
H 0.376 0.183 0.243
H 0.105 0.737 0.748
H 0.854 0.921 0.590
H 0.300 0.428 0.328
H 0.992 0.444 0.516
H 0.593 0.102 0.447
H 0.980 0.202 0.839
H 0.440 0.869 0.295
H 0.464 0.198 0.843
H 0.532 0.625 0.169
H 0.667 0.197 0.042
H 0.742 0.965 0.242
S 0.275 0.886 0.942
S 0.869 0.474 0.978
S 0.772 0.888 0.944
S 0.370 0.477 0.970
Ca has 7 to 10 H/S at 2.19–3.32 Å (uncounted ones from 2.71); Mg has 5 to 7 H/S at 1.81–2.81 Å (uncounted ones from 2.37).
By those neighbours, the Ca polyhedra share corners, edges and faces with one another and form a three-dimensional network; the Mg polyhedra share corners and edges with one another and form chains. All the bonds between cations and anions together form a three-dimensional network.

A calculation below may use another cell or other axes, or relax the structure again.

## Charges and bonding of Ca5Mg4H14S2 in polymorph F1

Values are for ordering F1-1 (P1) alone. It stands for 100% of this polymorph's weight at 300 K, which includes any orderings that have no DFT of their own.

Bader's analysis divides space at the surfaces across which the electron density has no gradient, so that each nucleus has a basin. The basins were found in the density of all electrons, rebuilt from the projector-augmented waves, with the weights of Yu and Trinkle in critic2. The smooth valence density was then added up in them, since a grid can't resolve the cusps at the nuclei.

The cell has 50 atoms, and these vectors in Å, which fix the axes x, y and z and all fractional coordinates: a₁ = (7.2956, 0.0011, -0.0009); a₂ = (1.8314, 8.8764, -0.0073); a₃ = (1.8332, 2.1974, 9.4113). The density is that of r²SCAN+rVV10 in VASP at 600 eV, on a 3×2×2 mesh of k-points, and is tabulated on a grid of 128×160×180 points.

```
       N       E                     dE             d eps       ncg     rms          rms(c)
DAV:   1    -0.313822747419E+03   -0.31382E+03   -0.69972E+00  2736   0.905E+00    0.251E+00
DAV:   2    -0.313813057388E+03    0.96900E-02   -0.52830E-01  3624   0.390E+00    0.200E+00
DAV:   3    -0.313790712399E+03    0.22345E-01   -0.47789E-02  3624   0.870E-01    0.175E+00
DAV:   4    -0.313783347272E+03    0.73651E-02   -0.11521E-02  3576   0.385E-01    0.497E-01
DAV:   5    -0.313780939837E+03    0.24074E-02   -0.13378E-02  3312   0.371E-01    0.218E-01
DAV:   6    -0.313781011857E+03   -0.72020E-04   -0.19845E-03  3456   0.179E-01    0.140E-01
DAV:   7    -0.313781011559E+03    0.29859E-06   -0.37998E-04  2704   0.504E-02    0.846E-02
DAV:   8    -0.313780989975E+03    0.21584E-04   -0.50293E-05  2528   0.312E-02    0.402E-02
DAV:   9    -0.313780979881E+03    0.10094E-04   -0.44626E-05  2512   0.275E-02
   1 F= -.31378098E+03 E0= -.31378098E+03  d E =-.111269E-35
```

This is critic2's table, with the atoms in order of atomic number. Volumes are in bohr³, each of 0.14818 Å³. The last column has the valence electrons in each basin, and the columns cp, ncp and mult, which label the sites, aren't used. Nor are Pop and Lap, the sums of the whole density and its Laplacian, which the cusps spoil.

```
* Integrated atomic properties
# Integrable properties 1 to 4
# Id   cp   ncp   Name  Z   mult     Volume            Pop             Lap          electrons
  1    1    1      H    1   --   7.60937796E+01  1.74643312E+00  2.40558162E-02  1.74180125E+00
  2    2    2      H    1   --   7.26559260E+01  1.75984806E+00  9.02245969E-02  1.75504363E+00
  3    3    3      H    1   --   6.60762295E+01  1.75531771E+00 -5.14684107E-02  1.74853121E+00
  4    4    4      H    1   --   7.29844265E+01  1.77047837E+00  2.44257399E-01  1.76347816E+00
  5    5    5      H    1   --   8.09035727E+01  1.77359924E+00  5.97687424E-02  1.76479434E+00
  6    6    6      H    1   --   8.13633458E+01  1.78638505E+00  1.96286619E-03  1.77847320E+00
  7    7    7      H    1   --   7.87584886E+01  1.80171996E+00  1.56683392E-02  1.78505979E+00
  8    8    8      H    1   --   8.23680593E+01  1.78596176E+00  5.12183956E-02  1.77794582E+00
  9    9    9      H    1   --   6.64081001E+01  1.80118953E+00  1.16426344E-01  1.78455620E+00
  10   10   10     H    1   --   8.94154810E+01  1.80357546E+00 -4.55922169E-02  1.79400118E+00
  11   11   11     H    1   --   8.29815592E+01  1.79496507E+00  6.50154685E-04  1.78596844E+00
  12   12   12     H    1   --   7.55561039E+01  1.77924886E+00  2.66278421E-01  1.77332671E+00
  13   13   13     H    1   --   6.06094745E+01  1.75730488E+00 -1.15741425E-01  1.74807458E+00
  14   14   14     H    1   --   6.98893589E+01  1.74363524E+00 -7.09510075E-02  1.73798739E+00
  15   15   15     H    1   --   6.83833370E+01  1.80543527E+00  1.81183578E-01  1.78861316E+00
  16   16   16     H    1   --   7.67177701E+01  1.74835582E+00  8.06873427E-02  1.74386549E+00
  17   17   17     H    1   --   6.88483620E+01  1.76975277E+00  2.83786799E-01  1.76138257E+00
  18   18   18     H    1   --   7.26835477E+01  1.77058579E+00  2.59419087E-01  1.76359965E+00
  19   19   19     H    1   --   7.72778834E+01  1.76960706E+00 -3.67814377E-02  1.76239662E+00
  20   20   20     H    1   --   8.13708312E+01  1.78586332E+00  1.54457682E-01  1.77829306E+00
  21   21   21     H    1   --   8.18120423E+01  1.79763233E+00 -6.17528007E-02  1.78297065E+00
  22   22   22     H    1   --   8.91992520E+01  1.80119729E+00  3.74876254E-02  1.79143522E+00
  23   23   23     H    1   --   7.68928020E+01  1.79286088E+00  1.09064033E-01  1.78385464E+00
  24   24   24     H    1   --   8.05527084E+01  1.77997474E+00 -3.69959068E-02  1.77365981E+00
  25   25   25     H    1   --   7.68076914E+01  1.79319840E+00 -9.86114275E-02  1.78426927E+00
  26   26   26     H    1   --   7.62222596E+01  1.77864842E+00  1.27716929E-01  1.77312726E+00
  27   27   27     H    1   --   6.13599926E+01  1.75934333E+00  2.65768809E-01  1.75006286E+00
  28   28   28     H    1   --   7.05792151E+01  1.74784520E+00  6.22186306E-02  1.74222410E+00
  29   29   29     Mg   12  --   4.11750491E+01  1.02631097E+01 -1.80950748E-01  3.70134727E-01
  30   30   30     Mg   12  --   4.06432423E+01  1.02326203E+01 -1.38279276E-02  3.93331535E-01
  31   31   31     Mg   12  --   3.80824784E+01  1.03155412E+01 -3.01981797E-02  3.64757389E-01
  32   32   32     Mg   12  --   4.07585085E+01  1.02855514E+01 -8.88902063E-02  3.65478295E-01
  33   33   33     Mg   12  --   4.36377818E+01  1.02780050E+01 -7.74015308E-02  3.92840547E-01
  34   34   34     Mg   12  --   4.02226941E+01  1.02938607E+01 -1.28944761E-01  3.94839291E-01
  35   35   35     Mg   12  --   3.79079749E+01  1.04999434E+01 -5.44281670E-02  3.65749153E-01
  36   36   36     Mg   12  --   4.02927654E+01  1.02665009E+01 -5.37268405E-02  3.75279218E-01
  37   37   37     S    16  --   1.98321628E+02  1.74323191E+01  5.88018662E-01  7.54122467E+00
  38   38   38     S    16  --   1.96829022E+02  1.78696908E+01 -4.50651332E-01  7.58362741E+00
  39   39   39     S    16  --   1.96490506E+02  1.85009915E+01 -1.17764652E+00  7.54426224E+00
  40   40   40     S    16  --   1.96100039E+02  1.73819072E+01  5.07456599E-01  7.58955857E+00
  41   41   41     Ca   20  --   8.27120916E+01  1.82731314E+01  1.18870213E-02  8.58096489E+00
  42   42   42     Ca   20  --   9.04431533E+01  1.82858633E+01 -3.99961570E-02  8.49745917E+00
  43   43   43     Ca   20  --   8.83159877E+01  1.84173714E+01 -1.68792113E-01  8.52294733E+00
  44   44   44     Ca   20  --   9.09031509E+01  1.81752421E+01 -5.27149070E-02  8.51809846E+00
  45   45   45     Ca   20  --   8.98553210E+01  1.80780112E+01 -7.34603047E-02  8.51150017E+00
  46   46   46     Ca   20  --   8.55252200E+01  1.80142654E+01  2.62511218E-02  8.53729049E+00
  47   47   47     Ca   20  --   8.95439378E+01  1.81364650E+01 -2.10133419E-02  8.50520999E+00
  48   48   48     Ca   20  --   8.95608498E+01  1.80534671E+01  3.88778756E-02  8.50623169E+00
  49   49   49     Ca   20  --   9.10704019E+01  1.92976468E+01 -2.48899409E-01  8.51609458E+00
  50   50   50     Ca   20  --   9.04224969E+01  1.85685718E+01 -2.25355791E-01  8.50432401E+00
------------------------------------------------------------------------------------------------
  Sum                            4.11358590E+03  3.86680040E+02  1.14541709E-12  1.68000000E+02
```

critic2 took 12.0 s, reading the grids included, with 16 threads (Intel(R) Xeon(R) Processor).

The basins hold 168.000 of the cell's 168 valence electrons, and fill 609.57 of its 609.57 Å³. An atom's charge is the valence count that the calculation gives it, less the electrons N in its basin. Its radius is that of a sphere of the basin's volume.

| Site | Atoms | Fractional position | Valence | N | Charge (e) | Volume (Å³) | Radius (Å) |
| --- | --- | --- | --- | --- | --- | --- | --- |
| Ca1 | 1 | 0.951 0.061 0.064 | 10 | 8.581 | +1.419 | 12.26 | 1.43 |
| Ca2 | 1 | 0.088 0.347 0.217 | 10 | 8.498 | +1.502 | 13.40 | 1.47 |
| Ca3 | 1 | 0.408 0.629 0.665 | 10 | 8.523 | +1.477 | 13.09 | 1.46 |
| Ca4 | 1 | 0.738 0.715 0.266 | 10 | 8.518 | +1.482 | 13.47 | 1.48 |
| Ca5 | 1 | 0.052 0.015 0.698 | 10 | 8.511 | +1.489 | 13.32 | 1.47 |
| Ca6 | 1 | 0.449 0.047 0.076 | 10 | 8.537 | +1.463 | 12.67 | 1.45 |
| Ca7 | 1 | 0.595 0.347 0.208 | 10 | 8.505 | +1.495 | 13.27 | 1.47 |
| Ca8 | 1 | 0.911 0.648 0.635 | 10 | 8.506 | +1.494 | 13.27 | 1.47 |
| Ca9 | 1 | 0.234 0.714 0.267 | 10 | 8.516 | +1.484 | 13.50 | 1.48 |
| Ca10 | 1 | 0.554 0.019 0.698 | 10 | 8.504 | +1.496 | 13.40 | 1.47 |
| Mg1 | 1 | 0.885 0.997 0.385 | 2 | 0.370 | +1.630 | 6.10 | 1.13 |
| Mg2 | 1 | 0.747 0.397 0.531 | 2 | 0.393 | +1.607 | 6.02 | 1.13 |
| Mg3 | 1 | 0.576 0.681 0.954 | 2 | 0.365 | +1.635 | 5.64 | 1.10 |
| Mg4 | 1 | 0.690 0.304 0.855 | 2 | 0.365 | +1.635 | 6.04 | 1.13 |
| Mg5 | 1 | 0.372 0.028 0.411 | 2 | 0.393 | +1.607 | 6.47 | 1.16 |
| Mg6 | 1 | 0.253 0.393 0.531 | 2 | 0.395 | +1.605 | 5.96 | 1.12 |
| Mg7 | 1 | 0.069 0.682 0.955 | 2 | 0.366 | +1.634 | 5.62 | 1.10 |
| Mg8 | 1 | 0.184 0.319 0.870 | 2 | 0.375 | +1.625 | 5.97 | 1.13 |
| H1 | 1 | 0.663 0.633 0.498 | 1 | 1.742 | -0.742 | 11.28 | 1.39 |
| H2 | 1 | 0.940 0.762 0.399 | 1 | 1.755 | -0.755 | 10.77 | 1.37 |
| H3 | 1 | 0.873 0.191 0.244 | 1 | 1.748 | -0.748 | 9.79 | 1.33 |
| H4 | 1 | 0.615 0.738 0.747 | 1 | 1.764 | -0.764 | 10.82 | 1.37 |
| H5 | 1 | 0.356 0.902 0.594 | 1 | 1.765 | -0.765 | 11.99 | 1.42 |
| H6 | 1 | 0.783 0.433 0.329 | 1 | 1.778 | -0.778 | 12.06 | 1.42 |
| H7 | 1 | 0.489 0.404 0.567 | 1 | 1.785 | -0.785 | 11.67 | 1.41 |
| H8 | 1 | 0.277 0.176 0.620 | 1 | 1.778 | -0.778 | 12.21 | 1.43 |
| H9 | 1 | 0.700 0.470 0.706 | 1 | 1.785 | -0.785 | 9.84 | 1.33 |
| H10 | 1 | 0.095 0.104 0.445 | 1 | 1.794 | -0.794 | 13.25 | 1.47 |
| H11 | 1 | 0.776 0.191 0.655 | 1 | 1.786 | -0.786 | 12.30 | 1.43 |
| H12 | 1 | 0.033 0.630 0.167 | 1 | 1.773 | -0.773 | 11.20 | 1.39 |
| H13 | 1 | 0.174 0.197 0.052 | 1 | 1.748 | -0.748 | 8.98 | 1.29 |
| H14 | 1 | 0.116 0.963 0.243 | 1 | 1.738 | -0.738 | 10.36 | 1.35 |
| H15 | 1 | 0.176 0.464 0.706 | 1 | 1.789 | -0.789 | 10.13 | 1.34 |
| H16 | 1 | 0.233 0.631 0.499 | 1 | 1.744 | -0.744 | 11.37 | 1.39 |
| H17 | 1 | 0.376 0.183 0.243 | 1 | 1.761 | -0.761 | 10.20 | 1.35 |
| H18 | 1 | 0.105 0.737 0.748 | 1 | 1.764 | -0.764 | 10.77 | 1.37 |
| H19 | 1 | 0.854 0.921 0.590 | 1 | 1.762 | -0.762 | 11.45 | 1.40 |
| H20 | 1 | 0.300 0.428 0.328 | 1 | 1.778 | -0.778 | 12.06 | 1.42 |
| H21 | 1 | 0.992 0.444 0.516 | 1 | 1.783 | -0.783 | 12.12 | 1.43 |
| H22 | 1 | 0.593 0.102 0.447 | 1 | 1.791 | -0.791 | 13.22 | 1.47 |
| H23 | 1 | 0.980 0.202 0.839 | 1 | 1.784 | -0.784 | 11.39 | 1.40 |
| H24 | 1 | 0.440 0.869 0.295 | 1 | 1.774 | -0.774 | 11.94 | 1.42 |
| H25 | 1 | 0.464 0.198 0.843 | 1 | 1.784 | -0.784 | 11.38 | 1.40 |
| H26 | 1 | 0.532 0.625 0.169 | 1 | 1.773 | -0.773 | 11.29 | 1.39 |
| H27 | 1 | 0.667 0.197 0.042 | 1 | 1.750 | -0.750 | 9.09 | 1.29 |
| H28 | 1 | 0.742 0.965 0.242 | 1 | 1.742 | -0.742 | 10.46 | 1.36 |
| S1 | 1 | 0.275 0.886 0.942 | 6 | 7.541 | -1.541 | 29.39 | 1.91 |
| S2 | 1 | 0.869 0.474 0.978 | 6 | 7.584 | -1.584 | 29.17 | 1.91 |
| S3 | 1 | 0.772 0.888 0.944 | 6 | 7.544 | -1.544 | 29.12 | 1.91 |
| S4 | 1 | 0.370 0.477 0.970 | 6 | 7.590 | -1.590 | 29.06 | 1.91 |

For an error bar the charges were found again in r²SCAN with lighter settings: 500 eV, a 2×1×1 mesh, a grid of 108×128×144 points and no rVV10.

```
* Integrated atomic properties
# Integrable properties 1 to 4
# Id   cp   ncp   Name  Z   mult     Volume            Pop             Lap          electrons
  1    1    1      H    1   --   7.58943434E+01  1.74473436E+00  1.92183085E-01  1.74009953E+00
  2    2    2      H    1   --   7.24182947E+01  1.75619040E+00  1.37153041E-01  1.75141911E+00
  3    3    3      H    1   --   6.59217392E+01  1.75452301E+00 -2.96956629E-01  1.74776952E+00
  4    4    4      H    1   --   7.28346103E+01  1.76904855E+00 -4.44658591E-02  1.76199994E+00
  5    5    5      H    1   --   8.06032127E+01  1.77273074E+00 -1.44340383E-01  1.76386100E+00
  6    6    6      H    1   --   8.10697626E+01  1.78470211E+00 -8.39702774E-02  1.77678896E+00
  7    7    7      H    1   --   7.88322934E+01  1.80121065E+00  3.21243881E-01  1.78449236E+00
  8    8    8      H    1   --   8.21737092E+01  1.78586243E+00  2.06945225E-02  1.77781336E+00
  9    9    9      H    1   --   6.61348310E+01  1.79798933E+00 -1.47459611E-01  1.78128080E+00
  10   10   10     H    1   --   8.93678394E+01  1.80090142E+00 -1.08837099E-01  1.79143225E+00
  11   11   11     H    1   --   8.26871882E+01  1.79380805E+00  5.52618204E-02  1.78481202E+00
  12   12   12     H    1   --   7.53826129E+01  1.77770227E+00 -1.27273283E-03  1.77180206E+00
  13   13   13     H    1   --   6.04538271E+01  1.75597840E+00  4.16263729E-01  1.74674960E+00
  14   14   14     H    1   --   6.98644755E+01  1.74403534E+00  6.03317041E-02  1.73843461E+00
  15   15   15     H    1   --   6.80517894E+01  1.80224109E+00 -6.14540854E-02  1.78533795E+00
  16   16   16     H    1   --   7.64954708E+01  1.74698751E+00  2.54592889E-01  1.74249249E+00
  17   17   17     H    1   --   6.86357112E+01  1.76861341E+00 -4.16795734E-01  1.76028591E+00
  18   18   18     H    1   --   7.25556092E+01  1.76940207E+00 -9.68893400E-02  1.76237203E+00
  19   19   19     H    1   --   7.71682379E+01  1.77171897E+00 -2.23179690E-01  1.76445747E+00
  20   20   20     H    1   --   8.11252398E+01  1.78483724E+00 -1.50281840E-01  1.77725478E+00
  21   21   21     H    1   --   8.19265743E+01  1.79616523E+00  1.78139583E-01  1.78141732E+00
  22   22   22     H    1   --   8.92460893E+01  1.79925655E+00 -1.11449120E-01  1.78956497E+00
  23   23   23     H    1   --   7.67627689E+01  1.79112153E+00 -1.81477037E-01  1.78219202E+00
  24   24   24     H    1   --   8.05217872E+01  1.77877525E+00  1.67748391E-02  1.77245781E+00
  25   25   25     H    1   --   7.66637526E+01  1.79088494E+00  2.12871328E-01  1.78205258E+00
  26   26   26     H    1   --   7.60808211E+01  1.77803379E+00 -8.25317293E-02  1.77251205E+00
  27   27   27     H    1   --   6.11980750E+01  1.75834884E+00  9.99917164E-02  1.74903192E+00
  28   28   28     H    1   --   7.04623505E+01  1.74626517E+00  1.88159624E-01  1.74065232E+00
  29   29   29     Mg   12  --   4.14107937E+01  1.01298820E+01 -1.78770614E-01  3.72553913E-01
  30   30   30     Mg   12  --   4.08997651E+01  1.02335844E+01 -3.03058857E-01  3.95887702E-01
  31   31   31     Mg   12  --   3.82744605E+01  1.02247357E+01  2.62118455E-01  3.66897019E-01
  32   32   32     Mg   12  --   4.09651598E+01  1.03499234E+01 -1.69338238E-01  3.68180924E-01
  33   33   33     Mg   12  --   4.38265047E+01  1.03555245E+01  1.07366433E-01  3.94303268E-01
  34   34   34     Mg   12  --   4.04229998E+01  1.01627587E+01 -4.63431510E-01  3.96649885E-01
  35   35   35     Mg   12  --   3.81058866E+01  1.01160734E+01  1.07462284E-01  3.68139953E-01
  36   36   36     Mg   12  --   4.05145441E+01  1.04518387E+01  1.45087682E-01  3.77916919E-01
  37   37   37     S    16  --   1.98146815E+02  1.71974565E+01  3.20612998E-01  7.54108151E+00
  38   38   38     S    16  --   1.96760305E+02  1.75217979E+01 -3.31551070E-02  7.58242431E+00
  39   39   39     S    16  --   1.96320853E+02  1.73550179E+01 -2.03626475E-01  7.54451610E+00
  40   40   40     S    16  --   1.95997160E+02  1.79964713E+01  6.40374826E-02  7.58787964E+00
  41   41   41     Ca   20  --   8.29184756E+01  1.88316173E+01  4.89461147E-02  8.58110674E+00
  42   42   42     Ca   20  --   9.07705156E+01  1.77636868E+01 -9.52765817E-02  8.49999642E+00
  43   43   43     Ca   20  --   8.86729583E+01  1.81693671E+01 -8.28179850E-02  8.52539029E+00
  44   44   44     Ca   20  --   9.11574684E+01  1.78021381E+01 -5.65704779E-03  8.52241234E+00
  45   45   45     Ca   20  --   9.02294056E+01  1.79105228E+01  9.93385414E-02  8.51354501E+00
  46   46   46     Ca   20  --   8.57279961E+01  1.85255908E+01  2.31539460E-01  8.53789095E+00
  47   47   47     Ca   20  --   8.98757293E+01  1.81611060E+01 -1.89993362E-01  8.50698031E+00
  48   48   48     Ca   20  --   8.99502256E+01  1.79985129E+01  2.59737237E-01  8.51031230E+00
  49   49   49     Ca   20  --   9.13166041E+01  1.78310416E+01 -4.42462655E-03  8.51859388E+00
  50   50   50     Ca   20  --   9.07882582E+01  1.78516250E+01  8.10031238E-02  8.50650376E+00
------------------------------------------------------------------------------------------------
  Sum                            4.11358590E+03  3.82662341E+02 -3.23312210E-12  1.68000000E+02
```

critic2 took 5.5 s, reading the grids included, with 16 threads (AMD EPYC).

Then they were found with those settings in the hybrid HSE06.

```
       N       E                     dE             d eps       ncg     rms          rms(c)
DAV:   1    -0.253394744983E+03   -0.25339E+03   -0.39956E+00   648   0.102E+01    0.279E+00
DAV:   2    -0.253426437324E+03   -0.31692E-01   -0.12999E-01   728   0.224E+00    0.239E+00
DAV:   3    -0.253420588021E+03    0.58493E-02   -0.84338E-03   616   0.444E-01    0.182E+00
DAV:   4    -0.253417236890E+03    0.33511E-02   -0.31265E-03   528   0.176E-01    0.135E+00
DAV:   5    -0.253415773052E+03    0.14638E-02   -0.18297E-03   472   0.154E-01    0.100E+00
DAV:   6    -0.253415164362E+03    0.60869E-03   -0.89115E-04   456   0.114E-01    0.738E-01
DAV:   7    -0.253414902051E+03    0.26231E-03   -0.32849E-04   320   0.109E-01    0.543E-01
DAV:   8    -0.253414779844E+03    0.12221E-03   -0.20126E-04   320   0.115E-01    0.400E-01
DAV:   9    -0.253414728192E+03    0.51652E-04   -0.23116E-04   320   0.115E-01    0.291E-01
DAV:  10    -0.253414715871E+03    0.12321E-04   -0.19002E-04   320   0.111E-01    0.212E-01
DAV:  11    -0.253414719990E+03   -0.41196E-05   -0.16481E-04   320   0.102E-01    0.152E-01
DAV:  12    -0.253414730147E+03   -0.10157E-04   -0.12181E-04   272   0.897E-02    0.109E-01
DAV:  13    -0.253414740601E+03   -0.10454E-04   -0.91231E-05   272   0.789E-02    0.767E-02
DAV:  14    -0.253414749564E+03   -0.89629E-05   -0.63739E-05   272   0.661E-02
   1 F= -.25341475E+03 E0= -.25341475E+03  d E =-.180045E-35
```

```
* Integrated atomic properties
# Integrable properties 1 to 4
# Id   cp   ncp   Name  Z   mult     Volume            Pop             Lap          electrons
  1    1    1      H    1   --   7.58385498E+01  1.74364826E+00  1.75753801E-01  1.73912976E+00
  2    2    2      H    1   --   7.24438381E+01  1.75643733E+00  1.09288215E-01  1.75171591E+00
  3    3    3      H    1   --   6.59964585E+01  1.75386778E+00 -3.33750087E-01  1.74712515E+00
  4    4    4      H    1   --   7.28040637E+01  1.76515672E+00 -2.42765096E-02  1.75822880E+00
  5    5    5      H    1   --   8.05000336E+01  1.77017974E+00 -1.36558721E-01  1.76150604E+00
  6    6    6      H    1   --   8.09442497E+01  1.78092230E+00 -6.99258271E-02  1.77319741E+00
  7    7    7      H    1   --   7.86776813E+01  1.79622941E+00  3.23670468E-01  1.77995944E+00
  8    8    8      H    1   --   8.20519128E+01  1.78198536E+00  3.85422042E-02  1.77410938E+00
  9    9    9      H    1   --   6.60648342E+01  1.79278469E+00 -1.77175774E-01  1.77638930E+00
  10   10   10     H    1   --   8.91915253E+01  1.79603836E+00 -9.03852848E-02  1.78681231E+00
  11   11   11     H    1   --   8.25573762E+01  1.78954418E+00  5.97608364E-02  1.78076314E+00
  12   12   12     H    1   --   7.52891368E+01  1.77320866E+00  8.74304907E-03  1.76736659E+00
  13   13   13     H    1   --   6.04748848E+01  1.75315035E+00  3.68010522E-01  1.74392548E+00
  14   14   14     H    1   --   6.98276841E+01  1.74297013E+00  4.67582983E-02  1.73735003E+00
  15   15   15     H    1   --   6.79551341E+01  1.79674189E+00 -7.68388191E-02  1.78017464E+00
  16   16   16     H    1   --   7.64592200E+01  1.74612659E+00  2.17055956E-01  1.74175063E+00
  17   17   17     H    1   --   6.86104712E+01  1.76606830E+00 -4.00042740E-01  1.75779910E+00
  18   18   18     H    1   --   7.25197192E+01  1.76539739E+00 -8.14625797E-02  1.75848395E+00
  19   19   19     H    1   --   7.71801236E+01  1.77031149E+00 -2.27409070E-01  1.76317091E+00
  20   20   20     H    1   --   8.10167721E+01  1.78093826E+00 -1.25440967E-01  1.77355089E+00
  21   21   21     H    1   --   8.17054176E+01  1.79083126E+00  2.05293178E-01  1.77649800E+00
  22   22   22     H    1   --   8.90474317E+01  1.79409882E+00 -7.80447116E-02  1.78466114E+00
  23   23   23     H    1   --   7.65845714E+01  1.78517672E+00 -2.10995393E-01  1.77638369E+00
  24   24   24     H    1   --   8.04792903E+01  1.77632512E+00  2.37252548E-02  1.77009702E+00
  25   25   25     H    1   --   7.64805486E+01  1.78483326E+00  1.77215243E-01  1.77610791E+00
  26   26   26     H    1   --   7.60067905E+01  1.77388101E+00 -9.44985422E-02  1.76843776E+00
  27   27   27     H    1   --   6.12092299E+01  1.75502795E+00  1.08049617E-01  1.74571210E+00
  28   28   28     H    1   --   7.04440708E+01  1.74537292E+00  1.80931371E-01  1.73973954E+00
  29   29   29     Mg   12  --   4.18236394E+01  1.01464903E+01 -1.83505962E-01  3.88174782E-01
  30   30   30     Mg   12  --   4.14365093E+01  1.02517691E+01 -2.93229669E-01  4.13111561E-01
  31   31   31     Mg   12  --   3.86435301E+01  1.02408575E+01  2.29930342E-01  3.81914064E-01
  32   32   32     Mg   12  --   4.13276612E+01  1.03660042E+01 -1.65733295E-01  3.83286251E-01
  33   33   33     Mg   12  --   4.43289237E+01  1.03730704E+01  7.18732309E-02  4.10900012E-01
  34   34   34     Mg   12  --   4.09818630E+01  1.01811578E+01 -4.31201459E-01  4.14086177E-01
  35   35   35     Mg   12  --   3.84752763E+01  1.01323157E+01  7.62893459E-02  3.83266878E-01
  36   36   36     Mg   12  --   4.09006611E+01  1.04683793E+01  2.11012810E-01  3.93424841E-01
  37   37   37     S    16  --   1.98141944E+02  1.72019655E+01  3.19638304E-01  7.54552135E+00
  38   38   38     S    16  --   1.96688472E+02  1.75239487E+01 -9.08602698E-02  7.58448046E+00
  39   39   39     S    16  --   1.96293967E+02  1.73591326E+01 -1.50313296E-01  7.54853533E+00
  40   40   40     S    16  --   1.95911348E+02  1.79979088E+01  8.86357821E-02  7.58927163E+00
  41   41   41     Ca   20  --   8.28383646E+01  1.88273159E+01  8.84396590E-02  8.57711505E+00
  42   42   42     Ca   20  --   9.06109088E+01  1.77569695E+01 -1.07102006E-01  8.49380713E+00
  43   43   43     Ca   20  --   8.85823233E+01  1.81640875E+01 -8.27206388E-02  8.52066207E+00
  44   44   44     Ca   20  --   9.10735128E+01  1.77979765E+01 -9.86519369E-03  8.51871375E+00
  45   45   45     Ca   20  --   9.01307369E+01  1.79049282E+01  1.05157015E-01  8.50843420E+00
  46   46   46     Ca   20  --   8.55547844E+01  1.85195769E+01  2.63780285E-01  8.53221548E+00
  47   47   47     Ca   20  --   8.97358306E+01  1.81548250E+01 -2.22585138E-01  8.50118208E+00
  48   48   48     Ca   20  --   8.98322103E+01  1.79931590E+01  2.81972746E-01  8.50551527E+00
  49   49   49     Ca   20  --   9.12316535E+01  1.78267472E+01 -4.76558260E-03  8.51474994E+00
  50   50   50     Ca   20  --   9.06807612E+01  1.78461253E+01  8.91600026E-02  8.50148559E+00
------------------------------------------------------------------------------------------------
  Sum                            4.11358590E+03  3.82661965E+02  2.18423890E-12  1.68000000E+02
```

The error bar is the root of the sum of the squares of the two changes in each element's mean. It covers the settings and the choice between these two functionals, and not the choice of how to divide space.

| Element | First run (e) | Lighter settings (e) | HSE06 (e) | ± |
| --- | --- | --- | --- | --- |
| Ca | +1.480 | +1.478 | +1.483 | 0.005 |
| Mg | +1.622 | +1.620 | +1.604 | 0.016 |
| H | -0.769 | -0.767 | -0.764 | 0.004 |
| S | -1.565 | -1.564 | -1.567 | 0.003 |

Hirshfeld's rule divides space otherwise. It shares the density at each point among the atoms in proportion to their free, neutral densities, and usually gives smaller charges. Here it was applied to the smooth valence density of the first run.

```
* Integrated atomic properties
# Integrable properties 1 to 4
# Id   cp   ncp   Name  Z   mult     Volume            Pop             Lap          electrons
  1    1    1      H    1   --   3.68295691E+01  1.16154035E+00 -2.52214425E-01  1.15202848E+00
  2    2    2      H    1   --   3.58125530E+01  1.16679815E+00 -2.57742121E-01  1.15701813E+00
  3    3    3      H    1   --   3.40591374E+01  1.16884478E+00 -1.93265430E-01  1.15528393E+00
  4    4    4      H    1   --   3.63375773E+01  1.16858248E+00 -2.40283603E-01  1.15512958E+00
  5    5    5      H    1   --   3.77832385E+01  1.15379717E+00 -2.53830906E-01  1.13757087E+00
  6    6    6      H    1   --   3.74148387E+01  1.15869889E+00 -2.68911327E-01  1.14386970E+00
  7    7    7      H    1   --   3.61130252E+01  1.15760708E+00 -2.20422778E-01  1.12396221E+00
  8    8    8      H    1   --   3.84509283E+01  1.16095289E+00 -3.00897461E-01  1.14509377E+00
  9    9    9      H    1   --   3.28019699E+01  1.15997808E+00 -1.51287430E-01  1.12925622E+00
  10   10   10     H    1   --   3.98700109E+01  1.14637761E+00 -3.60559278E-01  1.12918992E+00
  11   11   11     H    1   --   3.84090468E+01  1.15828358E+00 -3.08834439E-01  1.14170930E+00
  12   12   12     H    1   --   3.62729293E+01  1.16658793E+00 -2.48787145E-01  1.15473458E+00
  13   13   13     H    1   --   3.20085021E+01  1.17096344E+00 -1.16636567E-01  1.15331249E+00
  14   14   14     H    1   --   3.51018916E+01  1.15784954E+00 -2.44960372E-01  1.14627547E+00
  15   15   15     H    1   --   3.31132278E+01  1.15834192E+00 -1.60626193E-01  1.12666224E+00
  16   16   16     H    1   --   3.69053420E+01  1.16171684E+00 -2.54442315E-01  1.15239463E+00
  17   17   17     H    1   --   3.43727769E+01  1.16353251E+00 -1.97993735E-01  1.14752077E+00
  18   18   18     H    1   --   3.61966141E+01  1.16818870E+00 -2.37876904E-01  1.15471752E+00
  19   19   19     H    1   --   3.70478079E+01  1.15973129E+00 -2.54505124E-01  1.14630906E+00
  20   20   20     H    1   --   3.76572667E+01  1.15749398E+00 -2.81990198E-01  1.14316539E+00
  21   21   21     H    1   --   3.68012404E+01  1.14597222E+00 -2.65035318E-01  1.11726274E+00
  22   22   22     H    1   --   3.98760535E+01  1.14657223E+00 -3.57819761E-01  1.12889331E+00
  23   23   23     H    1   --   3.65688101E+01  1.15545933E+00 -2.87420168E-01  1.13930994E+00
  24   24   24     H    1   --   3.74033058E+01  1.15474391E+00 -2.89062759E-01  1.14303382E+00
  25   25   25     H    1   --   3.65960476E+01  1.15469726E+00 -3.01541062E-01  1.13866303E+00
  26   26   26     H    1   --   3.67873858E+01  1.16771171E+00 -2.60813789E-01  1.15683082E+00
  27   27   27     H    1   --   3.22559537E+01  1.17018870E+00 -1.25504066E-01  1.15272675E+00
  28   28   28     H    1   --   3.51758032E+01  1.15684455E+00 -2.50183578E-01  1.14527165E+00
  29   29   29     Mg   12  --   1.22393317E+02  1.15726694E+01  3.30752300E-01  1.75529659E+00
  30   30   30     Mg   12  --   1.24235867E+02  1.15443489E+01  2.50473449E-01  1.77780968E+00
  31   31   31     Mg   12  --   1.08905115E+02  1.16881125E+01  1.08402701E+00  1.79239713E+00
  32   32   32     Mg   12  --   1.14639160E+02  1.16003004E+01  6.64668941E-01  1.74237632E+00
  33   33   33     Mg   12  --   1.27122615E+02  1.15476268E+01  3.13110225E-01  1.73360853E+00
  34   34   34     Mg   12  --   1.23500394E+02  1.16102460E+01  2.54265778E-01  1.78383531E+00
  35   35   35     Mg   12  --   1.08516476E+02  1.18734579E+01  1.07136789E+00  1.79429085E+00
  36   36   36     Mg   12  --   1.13841817E+02  1.15873257E+01  6.78992091E-01  1.75909791E+00
  37   37   37     S    16  --   1.24073053E+02  1.60549354E+01 -1.87864547E+00  6.17065512E+00
  38   38   38     S    16  --   1.22338326E+02  1.64385942E+01 -1.91413450E+00  6.15142365E+00
  39   39   39     S    16  --   1.23168839E+02  1.71178939E+01 -1.87356987E+00  6.16757000E+00
  40   40   40     S    16  --   1.21773207E+02  1.59402995E+01 -1.92273462E+00  6.14739669E+00
  41   41   41     Ca   20  --   1.50029372E+02  1.95220086E+01  9.95367134E-01  9.79026547E+00
  42   42   42     Ca   20  --   1.67327891E+02  1.95130227E+01  1.06516274E+00  9.69380073E+00
  43   43   43     Ca   20  --   1.67434525E+02  1.96537153E+01  9.39286433E-01  9.71875663E+00
  44   44   44     Ca   20  --   1.72062719E+02  1.93786547E+01  8.57196642E-01  9.69801943E+00
  45   45   45     Ca   20  --   1.72215372E+02  1.93285897E+01  1.06133474E+00  9.73052990E+00
  46   46   46     Ca   20  --   1.54731308E+02  1.92545434E+01  1.07466706E+00  9.74414077E+00
  47   47   47     Ca   20  --   1.67096003E+02  1.93703792E+01  1.06095389E+00  9.70932875E+00
  48   48   48     Ca   20  --   1.68738235E+02  1.92841143E+01  9.07289285E-01  9.70159596E+00
  49   49   49     Ca   20  --   1.73078056E+02  2.05004681E+01  8.43627320E-01  9.69627371E+00
  50   50   50     Ca   20  --   1.72341381E+02  1.98206761E+01  1.07998977E+00  9.72433462E+00
------------------------------------------------------------------------------------------------
  Sum                            4.11358590E+03  3.86680040E+02  1.52504676E-11  1.68000000E+02
```

critic2 took 37.6 s, reading the grids included, with 16 threads (Intel(R) Xeon(R) Processor).

| Element | Valence | Mean N | Hirshfeld charge (e) | Bader charge (e) |
| --- | --- | --- | --- | --- |
| Ca | 10 | 9.721 | +0.279 | +1.480 |
| Mg | 2 | 1.767 | +0.233 | +1.622 |
| H | 1 | 1.143 | -0.143 | -0.769 |
| S | 6 | 6.159 | -0.159 | -1.565 |

The nominal charges are oxidation states that were assumed with the composition, and not calculated, so they need not be this structure's. Against them the mean Bader charges are Ca +1.48 for +2 (74%), Mg +1.62 for +2 (81%), H -0.77 for -1 (77%) and S -1.56 for -2 (78%).

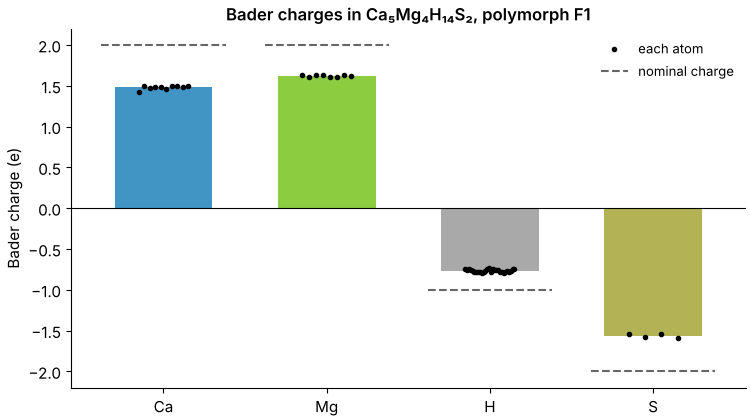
The Bader charge of each atom (dots) and each element's mean (bars), with the assumed nominal charges (dashed).

Neighbours are pairs with no third atom in the sphere that they span, and within 1.2 times either atom's nearest distance, with each distance scaled by the two covalent radii. A contact with under a fifth of the density of the densest one between the same elements is left out, as is one whose line dips twice. Along each pair's straight line the density of all electrons was interpolated, and its least value found. That lies close to the bond critical point of an unbent bond. It is low where closed shells touch, and higher where electrons are shared. Its place divides the distance into two radii.

| Pair | Distance (Å) | In the cell | Least density (e/Å³) | First radius (Å) | Second radius (Å) |
| --- | --- | --- | --- | --- | --- |
| Mg8–H15 | 1.805 | 1 | 0.275 | 0.92 | 0.88 |
| Mg4–H9 | 1.809 | 1 | 0.276 | 0.92 | 0.89 |
| Mg2–H7 | 1.838 | 1 | 0.245 | 0.94 | 0.90 |
| Mg6–H7 | 1.842 | 1 | 0.242 | 0.94 | 0.90 |
| Mg8–H13 | 1.842 | 1 | 0.261 | 0.92 | 0.92 |
| Mg4–H27 | 1.848 | 1 | 0.258 | 0.92 | 0.92 |
| Mg5–H5 | 1.869 | 1 | 0.246 | 0.93 | 0.93 |
| Mg5–H17 | 1.878 | 1 | 0.238 | 0.94 | 0.94 |
| Mg2–H21 | 1.892 | 1 | 0.220 | 0.95 | 0.95 |
| Mg6–H21 | 1.898 | 1 | 0.216 | 0.95 | 0.95 |
| Mg2–H6 | 1.904 | 1 | 0.223 | 0.95 | 0.95 |
| Mg6–H20 | 1.917 | 1 | 0.216 | 0.94 | 0.98 |
| Mg6–H8 | 1.926 | 1 | 0.211 | 0.94 | 0.98 |
| Mg6–H15 | 1.929 | 1 | 0.203 | 0.95 | 0.98 |
| Mg1–H3 | 1.940 | 1 | 0.205 | 0.95 | 0.99 |
| Mg1–H19 | 1.943 | 1 | 0.207 | 0.95 | 0.99 |
| Mg3–H4 | 1.943 | 1 | 0.209 | 0.95 | 0.99 |
| Mg7–H18 | 1.943 | 1 | 0.208 | 0.95 | 0.99 |
| Mg2–H11 | 1.946 | 1 | 0.203 | 0.95 | 0.99 |
| Mg2–H9 | 1.950 | 1 | 0.197 | 0.96 | 0.99 |
| Mg5–H22 | 1.987 | 1 | 0.192 | 0.97 | 1.01 |
| Mg7–H12 | 1.994 | 1 | 0.182 | 0.98 | 1.02 |
| Mg5–H10 | 1.995 | 1 | 0.190 | 0.98 | 1.02 |
| Mg5–H24 | 1.995 | 1 | 0.185 | 0.98 | 1.02 |
| Mg1–H14 | 2.009 | 1 | 0.183 | 0.98 | 1.02 |
| Mg1–H28 | 2.010 | 1 | 0.183 | 0.98 | 1.03 |
| Mg3–H26 | 2.025 | 1 | 0.174 | 0.97 | 1.05 |
| Mg1–H2 | 2.061 | 1 | 0.164 | 0.99 | 1.07 |
| Mg2–H1 | 2.062 | 1 | 0.165 | 0.99 | 1.07 |
| Mg6–H16 | 2.071 | 1 | 0.162 | 0.99 | 1.08 |
| Mg8–H23 | 2.096 | 1 | 0.150 | 1.01 | 1.09 |
| Mg4–H25 | 2.107 | 1 | 0.147 | 1.01 | 1.10 |
| Mg8–H25 | 2.114 | 1 | 0.144 | 1.01 | 1.10 |
| Mg4–H23 | 2.123 | 1 | 0.143 | 1.02 | 1.10 |
| Mg1–H22 | 2.188 | 1 | 0.122 | 1.03 | 1.16 |
| Mg1–H10 | 2.202 | 1 | 0.119 | 1.03 | 1.17 |
| Mg3–S2 | 2.551 | 1 | 0.183 | 0.97 | 1.58 |
| Mg7–S2 | 2.551 | 1 | 0.185 | 0.97 | 1.58 |
| Mg3–S3 | 2.553 | 1 | 0.183 | 0.97 | 1.58 |
| Mg7–S3 | 2.555 | 1 | 0.182 | 0.97 | 1.58 |
| Mg3–S4 | 2.568 | 1 | 0.177 | 0.98 | 1.59 |
| Mg3–S1 | 2.570 | 1 | 0.177 | 0.98 | 1.59 |
| Mg7–S4 | 2.571 | 1 | 0.177 | 0.98 | 1.59 |
| Mg7–S1 | 2.572 | 1 | 0.177 | 0.98 | 1.59 |
| Mg8–S4 | 2.624 | 1 | 0.155 | 1.00 | 1.63 |
| Mg8–S2 | 2.633 | 1 | 0.153 | 1.00 | 1.63 |
| Mg4–S4 | 2.768 | 1 | 0.117 | 1.05 | 1.72 |
| Mg4–S2 | 2.813 | 1 | 0.107 | 1.04 | 1.77 |
| Ca1–H13 | 2.195 | 1 | 0.204 | 1.25 | 0.94 |
| Ca6–H13 | 2.202 | 1 | 0.200 | 1.26 | 0.95 |
| Ca1–H27 | 2.203 | 1 | 0.200 | 1.26 | 0.95 |
| Ca1–H14 | 2.205 | 1 | 0.210 | 1.26 | 0.95 |
| Ca4–H1 | 2.205 | 1 | 0.203 | 1.26 | 0.95 |
| Ca9–H16 | 2.205 | 1 | 0.203 | 1.26 | 0.95 |
| Ca1–H28 | 2.216 | 1 | 0.205 | 1.26 | 0.95 |
| Ca6–H27 | 2.218 | 1 | 0.194 | 1.26 | 0.95 |
| Ca9–H14 | 2.218 | 1 | 0.202 | 1.26 | 0.95 |
| Ca6–H17 | 2.219 | 1 | 0.197 | 1.26 | 0.95 |
| Ca4–H28 | 2.228 | 1 | 0.198 | 1.27 | 0.96 |
| Ca3–H1 | 2.247 | 1 | 0.185 | 1.28 | 0.97 |
| Ca9–H12 | 2.251 | 1 | 0.184 | 1.26 | 0.99 |
| Ca3–H16 | 2.253 | 1 | 0.183 | 1.28 | 0.97 |
| Ca7–H3 | 2.253 | 1 | 0.181 | 1.26 | 0.99 |
| Ca2–H3 | 2.254 | 1 | 0.181 | 1.26 | 0.99 |
| Ca1–H23 | 2.256 | 1 | 0.190 | 1.26 | 0.99 |
| Ca4–H12 | 2.259 | 1 | 0.181 | 1.27 | 0.99 |
| Ca8–H2 | 2.279 | 1 | 0.172 | 1.28 | 1.00 |
| Ca9–H26 | 2.287 | 1 | 0.172 | 1.28 | 1.01 |
| Ca1–H3 | 2.292 | 1 | 0.171 | 1.28 | 1.01 |
| Ca4–H26 | 2.296 | 1 | 0.169 | 1.29 | 1.01 |
| Ca2–H13 | 2.299 | 1 | 0.160 | 1.29 | 1.01 |
| Ca7–H27 | 2.304 | 1 | 0.158 | 1.29 | 1.01 |
| Ca9–H2 | 2.307 | 1 | 0.167 | 1.29 | 1.02 |
| Ca4–H2 | 2.308 | 1 | 0.166 | 1.29 | 1.02 |
| Ca5–H8 | 2.313 | 1 | 0.158 | 1.30 | 1.02 |
| Ca3–H18 | 2.315 | 1 | 0.160 | 1.30 | 1.02 |
| Ca3–H4 | 2.317 | 1 | 0.160 | 1.30 | 1.02 |
| Ca7–H17 | 2.318 | 1 | 0.155 | 1.30 | 1.02 |
| Ca8–H4 | 2.323 | 1 | 0.156 | 1.30 | 1.02 |
| Ca8–H18 | 2.327 | 1 | 0.155 | 1.30 | 1.02 |
| Ca7–H6 | 2.328 | 1 | 0.152 | 1.30 | 1.02 |
| Ca2–H17 | 2.329 | 1 | 0.152 | 1.30 | 1.02 |
| Ca7–H20 | 2.329 | 1 | 0.153 | 1.30 | 1.02 |
| Ca5–H11 | 2.335 | 1 | 0.150 | 1.31 | 1.03 |
| Ca5–H19 | 2.336 | 1 | 0.152 | 1.31 | 1.03 |
| Ca6–H24 | 2.336 | 1 | 0.160 | 1.31 | 1.03 |
| Ca8–H9 | 2.342 | 1 | 0.142 | 1.31 | 1.03 |
| Ca10–H25 | 2.347 | 1 | 0.147 | 1.31 | 1.03 |
| Ca6–H25 | 2.350 | 1 | 0.154 | 1.32 | 1.03 |
| Ca4–H24 | 2.351 | 1 | 0.148 | 1.32 | 1.03 |
| Ca9–H24 | 2.351 | 1 | 0.148 | 1.32 | 1.03 |
| Ca10–H8 | 2.354 | 1 | 0.146 | 1.32 | 1.04 |
| Ca10–H19 | 2.354 | 1 | 0.147 | 1.32 | 1.04 |
| Ca8–H21 | 2.358 | 1 | 0.150 | 1.30 | 1.06 |
| Ca3–H5 | 2.359 | 1 | 0.137 | 1.32 | 1.04 |
| Ca8–H19 | 2.360 | 1 | 0.143 | 1.32 | 1.04 |
| Ca2–H6 | 2.363 | 1 | 0.144 | 1.32 | 1.04 |
| Ca3–H9 | 2.363 | 1 | 0.139 | 1.32 | 1.04 |
| Ca10–H22 | 2.371 | 1 | 0.146 | 1.30 | 1.07 |
| Ca2–H20 | 2.372 | 1 | 0.142 | 1.33 | 1.04 |
| Ca8–H15 | 2.372 | 1 | 0.133 | 1.33 | 1.04 |
| Ca5–H23 | 2.377 | 1 | 0.138 | 1.33 | 1.05 |
| Ca10–H11 | 2.386 | 1 | 0.136 | 1.31 | 1.07 |
| Ca5–H10 | 2.394 | 1 | 0.139 | 1.32 | 1.08 |
| Ca3–H15 | 2.397 | 1 | 0.130 | 1.32 | 1.08 |
| Ca3–H7 | 2.400 | 1 | 0.137 | 1.32 | 1.08 |
| Ca5–H18 | 2.404 | 1 | 0.132 | 1.32 | 1.08 |
| Ca5–H5 | 2.406 | 1 | 0.134 | 1.32 | 1.08 |
| Ca7–H26 | 2.413 | 1 | 0.130 | 1.33 | 1.09 |
| Ca10–H4 | 2.428 | 1 | 0.126 | 1.34 | 1.09 |
| Ca4–H6 | 2.439 | 1 | 0.126 | 1.34 | 1.10 |
| Ca10–H5 | 2.440 | 1 | 0.125 | 1.34 | 1.10 |
| Ca2–H12 | 2.451 | 1 | 0.120 | 1.35 | 1.10 |
| Ca9–H20 | 2.474 | 1 | 0.118 | 1.36 | 1.11 |
| Ca8–H16 | 2.481 | 1 | 0.117 | 1.36 | 1.12 |
| Ca8–H1 | 2.490 | 1 | 0.115 | 1.34 | 1.15 |
| Ca2–H10 | 2.712 | 1 | 0.073 | 1.44 | 1.27 |
| Ca7–H22 | 2.786 | 1 | 0.063 | 1.45 | 1.34 |
| Ca6–S3 | 2.786 | 1 | 0.194 | 1.25 | 1.53 |
| Ca6–S1 | 2.800 | 1 | 0.188 | 1.26 | 1.54 |
| Ca1–S3 | 2.811 | 1 | 0.181 | 1.26 | 1.55 |
| Ca1–S1 | 2.820 | 1 | 0.178 | 1.27 | 1.55 |
| Ca7–S2 | 2.897 | 1 | 0.155 | 1.30 | 1.59 |
| Ca2–S2 | 2.942 | 1 | 0.143 | 1.32 | 1.62 |
| Ca3–S4 | 2.948 | 1 | 0.140 | 1.33 | 1.62 |
| Ca7–S4 | 2.969 | 1 | 0.132 | 1.34 | 1.63 |
| Ca5–S3 | 3.004 | 1 | 0.124 | 1.35 | 1.65 |
| Ca10–S1 | 3.005 | 1 | 0.124 | 1.35 | 1.65 |
| Ca10–S3 | 3.005 | 1 | 0.124 | 1.35 | 1.65 |
| Ca5–S1 | 3.006 | 1 | 0.123 | 1.35 | 1.65 |
| Ca2–S4 | 3.027 | 1 | 0.119 | 1.36 | 1.66 |
| Ca4–S3 | 3.145 | 1 | 0.097 | 1.38 | 1.76 |
| Ca9–S1 | 3.169 | 1 | 0.093 | 1.39 | 1.77 |
| Ca8–S2 | 3.321 | 1 | 0.067 | 1.46 | 1.86 |
| Mg7–Mg8 | 3.507 | 1 | 0.076 | 2.17 | 1.33 |
| Ca6–Mg3 | 3.698 | 1 | 0.066 | 1.59 | 2.11 |
| Ca1–Mg7 | 3.748 | 1 | 0.064 | 1.61 | 2.14 |

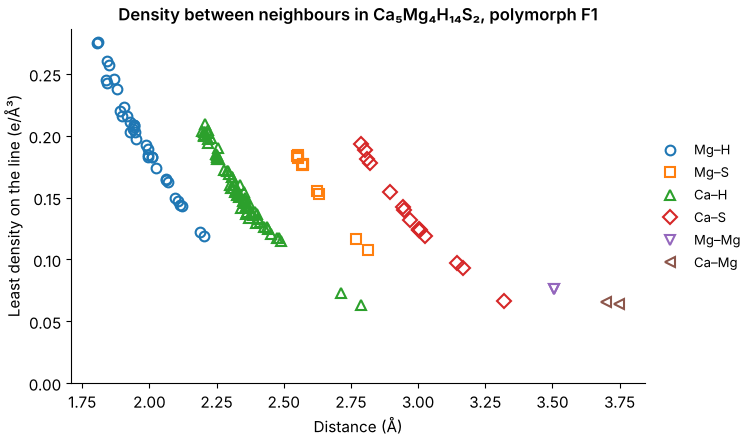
The least electron density on the straight line between each pair of neighbours, against their distance.

This is the density in e/Å³ along the densest contact of each pair of elements, against the share of the way from the first atom to the second.

| Share | Mg–H, 1.81 Å | Mg–S, 2.55 Å | Ca–H, 2.21 Å | Ca–S, 2.79 Å | Mg–Mg, 3.51 Å | Ca–Mg, 3.70 Å |
| --- | --- | --- | --- | --- | --- | --- |
| 0.15 | 22.6 | 8.82 | 8.42 | 5.83 | 2.38 | 3.82 |
| 0.20 | 10.6 | 2.76 | 5.5 | 3.79 | 0.506 | 1.54 |
| 0.25 | 4.7 | 0.886 | 3.87 | 1.96 | 0.155 | 0.529 |
| 0.30 | 2.06 | 0.34 | 2.34 | 0.912 | 0.0922 | 0.19 |
| 0.35 | 0.946 | 0.199 | 1.3 | 0.431 | 0.0823 | 0.0917 |
| 0.40 | 0.489 | 0.189 | 0.708 | 0.242 | 0.0805 | 0.0684 |
| 0.45 | 0.319 | 0.23 | 0.402 | 0.194 | 0.0796 | 0.0664 |
| 0.50 | 0.276 | 0.303 | 0.261 | 0.218 | 0.0785 | 0.0699 |
| 0.55 | 0.293 | 0.412 | 0.212 | 0.292 | 0.0771 | 0.0741 |
| 0.60 | 0.344 | 0.569 | 0.218 | 0.419 | 0.0761 | 0.0772 |
| 0.65 | 0.42 | 0.778 | 0.26 | 0.61 | 0.0767 | 0.0799 |
| 0.70 | 0.528 | 1.03 | 0.334 | 0.863 | 0.0863 | 0.0861 |
| 0.75 | 0.681 | 1.28 | 0.449 | 1.15 | 0.15 | 0.126 |
| 0.80 | 0.892 | 1.75 | 0.629 | 1.48 | 0.503 | 0.374 |
| 0.85 | 1.18 | 5.38 | 0.897 | 3.53 | 2.38 | 1.83 |

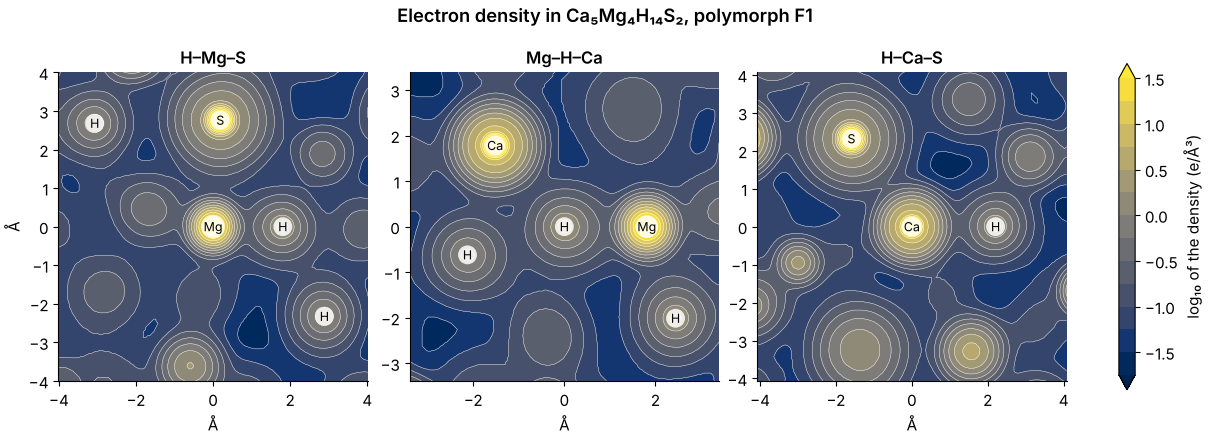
The density of all electrons in planes through H–Mg–S, Mg–H–Ca and H–Ca–S, with contours a quarter of a decade apart. Atoms within 0.35 Å of a plane are labelled.

The electron localisation function, ELF, is near 1 where electrons pair, 0.5 in a uniform gas, and near 0 between closed shells. It was found from the smooth valence orbitals on a grid of 48×54×60 points, so it is only qualitative near a nucleus, and means nothing inside the cores. These are its values along the same lines.

| Share | Mg–H | Mg–S | Ca–H | Ca–S | Mg–Mg | Ca–Mg |
| --- | --- | --- | --- | --- | --- | --- |
| 0.25 | 0.18 | 0.15 | 0.86 | 0.84 | 0.05 | 0.56 |
| 0.30 | 0.43 | 0.34 | 0.85 | 0.71 | 0.08 | 0.14 |
| 0.35 | 0.71 | 0.55 | 0.79 | 0.34 | 0.10 | 0.03 |
| 0.40 | 0.88 | 0.69 | 0.59 | 0.10 | 0.10 | 0.03 |
| 0.45 | 0.95 | 0.77 | 0.29 | 0.09 | 0.09 | 0.05 |
| 0.50 | 0.97 | 0.82 | 0.12 | 0.28 | 0.09 | 0.07 |
| 0.55 | 0.99 | 0.85 | 0.10 | 0.64 | 0.09 | 0.09 |
| 0.60 | 0.99 | 0.87 | 0.26 | 0.81 | 0.09 | 0.10 |
| 0.65 | 1.00 | 0.88 | 0.64 | 0.86 | 0.08 | 0.10 |
| 0.70 | 1.00 | 0.86 | 0.93 | 0.87 | 0.07 | 0.09 |
| 0.75 | 1.00 | 0.82 | 0.99 | 0.84 | 0.04 | 0.06 |

| Pair | Mean ELF where the density is least |
| --- | --- |
| Mg–H | 0.87 |
| Mg–S | 0.56 |
| Ca–H | 0.09 |
| Ca–S | 0.07 |
| Mg–Mg | 0.08 |
| Ca–Mg | 0.04 |

Only the outer shell of Mg counts in this ELF, which raises it beside that element even where a bond is ionic. A high value there doesn't show covalent bonding.

Its maxima above 0.6 that lie over 0.45 Å from every nucleus mark bonding pairs, lone pairs, or the closed outer shell of an anion or a cation. One this close to a heavy atom can lie inside its core. In a void with almost no density the function is unreliable. Those over 0.5 Å beyond the nearest atom's covalent radius aren't listed. This is the highest beside each site.

| Nearest site | ELF | Fractional position | Distance (Å) | Next nearest | Its distance (Å) |
| --- | --- | --- | --- | --- | --- |
| S3 | 0.88 | 0.875 0.815 0.950 | 0.89 | Mg7 | 1.66 |
| S1 | 0.88 | 0.208 0.815 0.950 | 0.87 | Mg7 | 1.71 |
| S2 | 0.88 | 0.771 0.556 0.967 | 0.92 | Mg3 | 1.64 |
| S4 | 0.88 | 0.438 0.556 0.967 | 0.93 | Mg3 | 1.64 |
| Ca4 | 0.87 | 0.750 0.741 0.200 | 0.63 | H12 | 2.11 |
| Ca9 | 0.87 | 0.250 0.741 0.200 | 0.64 | H26 | 2.12 |
| Ca8 | 0.87 | 0.896 0.630 0.700 | 0.61 | H4 | 2.11 |
| Ca2 | 0.87 | 0.104 0.296 0.267 | 0.59 | H17 | 2.04 |
| Ca7 | 0.87 | 0.583 0.296 0.267 | 0.64 | H17 | 2.07 |
| Ca3 | 0.87 | 0.396 0.685 0.617 | 0.61 | H5 | 1.89 |
| Ca10 | 0.87 | 0.562 0.074 0.650 | 0.60 | H22 | 1.92 |
| Ca6 | 0.87 | 0.521 0.019 0.100 | 0.60 | H27 | 2.02 |
| Ca5 | 0.87 | 0.042 0.074 0.650 | 0.62 | H10 | 1.94 |
| Ca1 | 0.87 | 0.896 0.111 0.083 | 0.59 | H27 | 1.77 |

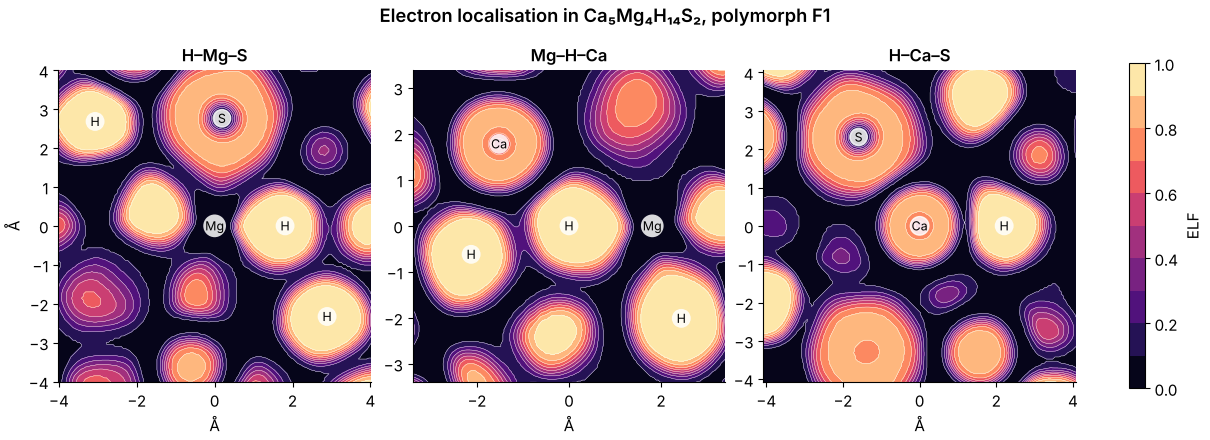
The electron localisation function of the valence electrons in planes through H–Mg–S, Mg–H–Ca and H–Ca–S. Atoms within 0.35 Å of a plane are labelled, and values inside their cores mean nothing. Any specks or ragged edges where the density is low are numerical noise.

VASP averages an electron's electrostatic energy in the smooth density over a small sphere round each nucleus. Between atoms of one element, a lower energy tends to bind the core electrons more tightly. It isn't a core level, which also feels exchange and correlation, and the true shape of the atom's own shells inside its sphere. So calculated core levels can split by more or less. These are VASP's values in eV, with the atoms in order of atomic number.

```
 average (electrostatic) potential at core
       1 -30.6242       2 -30.5101       3 -30.8534       4 -30.7263       5 -31.0269
       6 -31.0503       7 -31.0167       8 -30.8103       9 -31.4224      10 -30.7481
      11 -30.8363      12 -31.1119      13 -31.2905      14 -30.5675      15 -31.4497
      16 -30.6314      17 -31.2648      18 -30.7797      19 -30.9256      20 -31.0678
      21 -31.1137      22 -30.7543      23 -30.9386      24 -31.0047      25 -30.8838
      26 -30.9600      27 -31.2817      28 -30.5574      29 -40.6310      30 -40.4437
      31 -40.7929      32 -41.0436      33 -40.8217      34 -40.4138      35 -40.7750
      36 -40.8767      37-140.1602      38-140.1200      39-140.1950      40-140.2421
      41 -99.2596      42-100.2678      43 -99.7820      44 -99.9725      45-100.0298
      46 -99.8197      47-100.1061      48 -99.9235      49 -99.9821      50-100.0885
```

| Site | Energy at the core (eV) | Below the element's mean (eV) | Madelung potential of the Bader charges (V) | Of the nominal charges (V) |
| --- | --- | --- | --- | --- |
| Ca1 | -99.260 | -0.66 | -14.55 | -19.97 |
| Ca2 | -100.268 | +0.34 | -14.77 | -19.45 |
| Ca3 | -99.782 | -0.14 | -14.85 | -20.03 |
| Ca4 | -99.972 | +0.05 | -14.36 | -19.16 |
| Ca5 | -100.030 | +0.11 | -14.83 | -19.64 |
| Ca6 | -99.820 | -0.10 | -14.63 | -19.58 |
| Ca7 | -100.106 | +0.18 | -14.98 | -19.78 |
| Ca8 | -99.924 | 0.00 | -14.99 | -20.11 |
| Ca9 | -99.982 | +0.06 | -14.39 | -19.17 |
| Ca10 | -100.088 | +0.17 | -14.83 | -19.62 |
| Mg1 | -40.631 | -0.09 | -17.61 | -22.32 |
| Mg2 | -40.444 | -0.28 | -17.80 | -22.54 |
| Mg3 | -40.793 | +0.07 | -17.53 | -21.86 |
| Mg4 | -41.044 | +0.32 | -17.41 | -21.70 |
| Mg5 | -40.822 | +0.10 | -17.11 | -21.64 |
| Mg6 | -40.414 | -0.31 | -17.83 | -22.57 |
| Mg7 | -40.775 | +0.05 | -17.42 | -21.72 |
| Mg8 | -40.877 | +0.15 | -17.44 | -21.81 |
| H1 | -30.624 | -0.31 | +8.54 | +11.36 |
| H2 | -30.510 | -0.43 | +8.97 | +11.64 |
| H3 | -30.853 | -0.08 | +9.04 | +11.95 |
| H4 | -30.726 | -0.21 | +8.97 | +11.58 |
| H5 | -31.027 | +0.09 | +9.29 | +12.08 |
| H6 | -31.050 | +0.11 | +9.62 | +12.44 |
| H7 | -31.017 | +0.08 | +10.44 | +13.02 |
| H8 | -30.810 | -0.13 | +9.38 | +12.01 |
| H9 | -31.422 | +0.49 | +10.79 | +13.41 |
| H10 | -30.748 | -0.19 | +9.35 | +11.56 |
| H11 | -30.836 | -0.10 | +9.39 | +11.88 |
| H12 | -31.112 | +0.18 | +9.93 | +12.99 |
| H13 | -31.291 | +0.35 | +9.74 | +13.09 |
| H14 | -30.567 | -0.37 | +8.78 | +11.77 |
| H15 | -31.450 | +0.51 | +10.89 | +13.54 |
| H16 | -30.631 | -0.30 | +8.54 | +11.37 |
| H17 | -31.265 | +0.33 | +9.76 | +12.84 |
| H18 | -30.780 | -0.16 | +9.13 | +11.81 |
| H19 | -30.926 | -0.01 | +9.15 | +11.81 |
| H20 | -31.068 | +0.13 | +9.64 | +12.50 |
| H21 | -31.114 | +0.18 | +10.14 | +12.70 |
| H22 | -30.754 | -0.18 | +9.39 | +11.62 |
| H23 | -30.939 | 0.00 | +9.63 | +12.37 |
| H24 | -31.005 | +0.07 | +9.55 | +12.43 |
| H25 | -30.884 | -0.05 | +9.46 | +12.04 |
| H26 | -30.960 | +0.02 | +9.59 | +12.60 |
| H27 | -31.282 | +0.35 | +9.66 | +12.96 |
| H28 | -30.557 | -0.38 | +8.78 | +11.74 |
| S1 | -140.160 | -0.02 | +12.64 | +16.55 |
| S2 | -140.120 | -0.06 | +13.03 | +16.27 |
| S3 | -140.195 | +0.02 | +12.80 | +16.70 |
| S4 | -140.242 | +0.06 | +13.23 | +16.50 |

The Madelung potentials are Ewald sums over point charges at the other nuclei. A higher one binds electrons more tightly, but it leaves out the atom's own charge and the shapes of its neighbours, so it need not follow small shifts. Their energy, E = ½ Σ qV, is -7.30 eV per atom with the Bader charges and -12.20 with the nominal ones.

## Elastic constants of Ca5Mg4H14S2, polymorph F1

The elastic tensor says how hard the crystal is to deform in each way, and so whether it is mechanically stable, how stiff a polycrystal or a film of it would be, and how fast sound travels in it. It is found here by straining the cell a little, relaxing the atoms and reading the stress.

The values are for this polymorph's structure F1-1.

### The set-up

The calculations are in VASP, with the projector augmented-wave method, plane waves up to 600 eV and r²SCAN+rVV10. The cell has 50 atoms, and its k-mesh is 3×2×2, centred on Γ. There is no spin polarisation or spin–orbit coupling. Every distorted cell keeps that mesh and the same Fourier grids, of which the finer is 150×192×200, so that the errors of the grids cancel between cells. VASP calculates one fixed geometry at a time, which is called a point, and a quasi-Newton optimiser outside it moves the atoms between points, with a first guess at the curvatures that it corrects as it goes. The first point of a run starts from rough orbitals in PBE.

These settings move the minimum a little, so the cell was relaxed again, from where an earlier relaxation had ended, and then the atoms alone. The points' volumes were 609.57, 597.46, 609.58, 609.58, 609.58 and 609.58 Å³. The second is a deliberate change, which tests the stress against the energy. A soft crystal's stress depends strongly on where its atoms sit, so the limit on forces is 3 meV/Å, or 6 after eight points. VASP's input for the last of these points was:

```
ENCUT = 600
PREC = Normal
LASPH = True
GGA_COMPAT = False
LMAXMIX = 6
LREAL = False
ISIF = 2
ALGO = Normal
EDIFF = 2.5e-06
NELM = 100
NELMIN = 5
NBANDS = 129
ISMEAR = 0
SIGMA = 0.03
NGXF = 150
NGYF = 192
NGZF = 200
NGX = 48
NGY = 60
NGZ = 64
AMIX = 0.4
AMIX_MAG = 0.6
BMIX_MAG = 0.3
AMIN = 0.1
METAGGA = R2SCAN
LUSE_VDW = True
IVDW_NL = 2
BPARAM = 11.95
CPARAM = 0.0093
```

At the first point the electrons settled in these cycles, whose columns are the step, the energy in eV, its change, the change of the band energy, the number of evaluations, and the residuals of the orbitals and of the density:

```
DAV:   1    -0.313822690335E+03   -0.31382E+03   -0.69969E+00  2736   0.905E+00    0.251E+00
DAV:   2    -0.313812997181E+03    0.96932E-02   -0.52827E-01  3624   0.390E+00    0.200E+00
DAV:   3    -0.313790662829E+03    0.22334E-01   -0.47778E-02  3624   0.869E-01    0.175E+00
DAV:   4    -0.313783300329E+03    0.73625E-02   -0.11519E-02  3576   0.385E-01    0.497E-01
DAV:   5    -0.313780894980E+03    0.24053E-02   -0.13385E-02  3312   0.371E-01    0.218E-01
DAV:   6    -0.313780967321E+03   -0.72341E-04   -0.19848E-03  3448   0.179E-01    0.140E-01
DAV:   7    -0.313780967543E+03   -0.22148E-06   -0.38162E-04  2920   0.504E-02    0.851E-02
DAV:   8    -0.313780946732E+03    0.20811E-04   -0.52579E-05  3088   0.292E-02    0.436E-02
DAV:   9    -0.313780938304E+03    0.84284E-05   -0.45997E-05  3368   0.232E-02    0.267E-02
DAV:  10    -0.313780935533E+03    0.27711E-05   -0.31275E-06  2016   0.990E-03    0.829E-03
DAV:  11    -0.313780934580E+03    0.95235E-06   -0.15515E-06  1728   0.834E-03
```

For each point the next listing has VASP's last cycle, its energy in eV and its stress, and then the largest force. The stress is in kbar, in the order xx, yy, zz, xy, yz, zx, and is positive in compression. Below, stresses are multiplied by −0.1, to be in GPa and positive in tension, and are put in the order xx, yy, zz, yz, xz, xy.

```
point 1
DAV:  11    -0.313780934580E+03    0.95235E-06   -0.15515E-06  1728   0.834E-03
   1 F= -.31378093E+03 E0= -.31378093E+03  d E =-.225406E-31
  in kB      -3.47205    -1.84695    -2.18096     0.02945    -0.00507     0.00411
  largest force 17.8 meV/Å
point 2
DAV:  12    -0.313741344945E+03   -0.54359E-07   -0.27614E-06  1864   0.940E-03
   1 F= -.31374134E+03 E0= -.31374134E+03  d E =-.494637E-33
  in kB       6.97124     8.72125     7.99339     0.01638    -0.04785    -0.00077
  largest force 27.0 meV/Å
point 3
DAV:  11    -0.313781793609E+03   -0.70910E-06   -0.13620E-05  2360   0.116E-02
   1 F= -.31378179E+03 E0= -.31378179E+03  d E =-.353151E-22
  in kB      -2.06806    -2.50792    -2.27194     0.00362    -0.02918     0.01497
  largest force 10.0 meV/Å
point 4
DAV:   5    -0.313781792627E+03   -0.30726E-07   -0.18479E-07  1344   0.272E-03
   1 F= -.31378179E+03 E0= -.31378179E+03  d E =-.317978E-21
  in kB      -2.06258    -2.48560    -2.25926     0.00388    -0.02883     0.01469
  largest force 10.1 meV/Å
point 5
DAV:   6    -0.313781835586E+03    0.33584E-06   -0.10534E-06  1672   0.594E-03
   1 F= -.31378184E+03 E0= -.31378184E+03  d E =-.605624E-21
  in kB      -2.08077    -2.44715    -2.32084     0.00598    -0.02802    -0.00172
  largest force 2.0 meV/Å
point 6
DAV:   5    -0.313781835158E+03   -0.21719E-07   -0.11913E-07  1320   0.220E-03
   1 F= -.31378184E+03 E0= -.31378184E+03  d E =-.631195E-21
  in kB      -2.07494    -2.44576    -2.31529     0.00588    -0.02624    -0.00152
  largest force 3.2 meV/Å
```

The last point's cell, and its atoms' positions in Å and forces in eV/Å, follow. The atoms are in the order 28 H, 8 Mg, 4 S and 10 Ca.

```
  volume of cell :      609.58
      direct lattice vectors                 reciprocal lattice vectors
     7.284133671  0.000783109  0.000047862     0.137287859 -0.028288015 -0.020095671
     1.830825981  8.886483592 -0.001532822    -0.000011926  0.112528392 -0.026175133
     1.829813264  2.190677629  9.417014459    -0.000000700  0.000018460  0.106186610

 POSITION                                       TOTAL-FORCE (eV/Angst)
 -----------------------------------------------------------------------------------
      6.90106      6.71532      4.68662         0.000059     -0.000114      0.000060
      8.97494      7.65412      3.75900        -0.000087      0.000540      0.000126
      7.15135      2.23442      2.29459         0.000056     -0.000233     -0.000111
      7.19760      8.19384      7.03825        -0.000163      0.000034      0.000023
      5.33194      9.31250      5.59793        -0.000094     -0.000224      0.000012
      7.09603      4.56622      3.09552        -0.000201     -0.000083     -0.000081
      5.33877      4.83403      5.34150         0.000159      0.000009      0.000361
      3.47397      2.91513      5.81264        -0.000200     -0.000027     -0.000324
      7.25500      5.71603      6.64938         0.000159     -0.000036      0.000178
      1.68795      1.89133      4.19169        -0.000013     -0.000501     -0.000116
      7.20273      3.13626      6.17010         0.000143     -0.000160     -0.000095
      1.69903      5.96800      1.56872         0.000053      0.000208     -0.000325
      1.72227      1.86369      0.48915        -0.000254     -0.000020     -0.000097
      3.04750      9.08912      2.28125        -0.000186     -0.000129     -0.000144
      3.42037      5.66222      6.64570         0.000323     -0.000321     -0.000173
      3.76640      6.69339      4.69490        -0.000101      0.000069      0.000020
      3.51595      2.16010      2.28872        -0.000071      0.000401      0.000425
      3.48500      8.18619      7.04805         0.000307     -0.000454      0.000097
      8.98846      9.47489      5.56187        -0.000225     -0.000044     -0.000121
      3.56973      4.52362      3.08923         0.000071     -0.000597     -0.000038
      8.97900      5.07911      4.84920         0.000153     -0.000468      0.000122
      5.33172      1.87840      4.21214         0.000062     -0.000080      0.000022
      9.04832      3.63706      7.89567         0.000332      0.000119     -0.000311
      5.33393      8.37438      2.78054         0.000224      0.000214      0.000050
      5.27735      3.60708      7.93319        -0.000949     -0.000328     -0.000447
      5.32979      5.93103      1.58742        -0.000114     -0.000064     -0.000376
      5.29642      1.84239      0.39388        -0.000273      0.000352      0.000059
      7.61366      9.10839      2.27386         0.000067     -0.000301      0.000025
      8.97521      9.71073      3.62853         0.000255      0.000011      0.000175
      7.13542      4.69086      4.99570        -0.000135      0.000549     -0.000551
      7.18934      8.14882      8.98078        -0.000061     -0.000351      0.000305
      7.14629      4.56668      8.04194        -0.000147     -0.000482      0.000559
      3.51348      1.15703      3.87839         0.000274      0.000494     -0.000353
      3.53901      4.66000      5.00161         0.000197      0.000594      0.000012
      3.50039      8.15779      8.99144         0.000168      0.000118      0.000433
      3.51590      4.74208      8.19671        -0.000129      0.000678      0.001326
      5.35113      9.93773      8.87231         0.001607      0.001886     -0.002110
      8.99122      6.35936      9.20791        -0.000306     -0.000345      0.000102
      8.98089      9.96457      8.88706        -0.001734      0.001684     -0.000721
      5.34184      6.36977      9.13608         0.000195     -0.002185      0.001674
      7.15914      0.68703      0.60441        -0.000051     -0.000581     -0.000698
      1.67205      3.56126      2.04035         0.000385      0.001483     -0.000773
      5.34010      7.04845      6.26674        -0.000360     -0.000164      0.000585
      7.17319      6.93686      2.51063         0.000353      0.000408     -0.000682
      1.68264      1.65743      6.57258        -0.000005     -0.000724     -0.000233
      3.49899      0.58688      0.72168        -0.000988      0.000503      0.000758
      5.34814      3.54119      1.95433         0.000156     -0.000243      0.000036
      8.98133      7.15155      5.98057         0.000819     -0.001093      0.000659
      3.49761      6.93189      2.51885         0.000063      0.000187      0.000536
      5.34400      1.69236      6.57178         0.000210     -0.000188      0.000139
 -----------------------------------------------------------------------------------
    total drift:                               -0.000080      0.001299     -0.004235
```

This is the unstrained structure of polymorph F1. Reduced by its symmetry, with the conventional cell in Å and degrees and one atom of each site, it is:

```
P1; a 7.284, b 9.073, c 9.840, α 75.2, β 79.3, γ 78.4
Ca 0.951 0.061 0.064
Ca 0.088 0.347 0.217
Ca 0.408 0.629 0.666
Ca 0.738 0.715 0.267
Ca 0.052 0.014 0.698
Ca 0.449 0.047 0.077
Ca 0.595 0.347 0.208
Ca 0.911 0.648 0.635
Ca 0.233 0.714 0.268
Ca 0.554 0.018 0.698
Mg 0.885 0.998 0.385
Mg 0.747 0.397 0.531
Mg 0.576 0.682 0.954
Mg 0.690 0.303 0.854
Mg 0.372 0.029 0.412
Mg 0.254 0.393 0.531
Mg 0.069 0.683 0.955
Mg 0.184 0.319 0.870
H 0.663 0.633 0.498
H 0.940 0.763 0.399
H 0.872 0.191 0.244
H 0.615 0.738 0.748
H 0.356 0.901 0.595
H 0.783 0.433 0.329
H 0.489 0.404 0.567
H 0.278 0.176 0.617
H 0.701 0.469 0.706
H 0.094 0.103 0.445
H 0.776 0.191 0.655
H 0.033 0.630 0.167
H 0.174 0.197 0.052
H 0.115 0.963 0.242
H 0.176 0.463 0.706
H 0.233 0.630 0.499
H 0.376 0.183 0.243
H 0.105 0.737 0.749
H 0.854 0.921 0.591
H 0.300 0.428 0.328
H 0.992 0.445 0.515
H 0.594 0.101 0.447
H 0.981 0.202 0.838
H 0.440 0.870 0.295
H 0.463 0.198 0.842
H 0.532 0.626 0.169
H 0.667 0.197 0.042
H 0.742 0.965 0.242
S 0.275 0.886 0.942
S 0.869 0.474 0.978
S 0.772 0.889 0.944
S 0.370 0.478 0.970
Ca has 7 to 10 H/S at 2.19–3.32 Å; Mg has 5 to 7 H/S at 1.81–2.82 Å.
```

Tensors and directions refer to the frame that has x along a and y in the plane of a and b. In it the conventional cell's vectors, in Å, are:

```
a = 7.2841 0.0008 0.0000
b = 1.8308 8.8865 -0.0015
c = 1.8298 2.1907 9.4170
```

### The strained cells

Hooke's law in Voigt's notation is σ = C ε, where the indices 1 to 6 stand for xx, yy, zz, yz, xz and xy, and a shear is the engineering strain, twice the tensor's entry. The symmetry of this cell leaves 21 independent constants. Each strain gives six stresses, and 6 strains fix them all. Each is taken with both signs, and half the difference of the two stresses is used, which cancels the stress at rest and the term of second order. In each run the first point has the atoms carried along by the strain, and the later ones relax them at a fixed cell. The last geometry is calculated again, from its own orbitals, since the stress settles later than the energy. The forces' change between such repeats is their noise, and can take them a little over the limit.

Strain 1 is ε₁ = 1%.

```
point 1
DAV:  10    -0.313758362080E+03    0.22892E-05   -0.30933E-06  2008   0.962E-03
   1 F= -.31375836E+03 E0= -.31375836E+03  d E =-.110631E-26
  in kB     -14.59364    -5.34740    -5.01962     0.01805    -0.06902     0.00085
  largest force 56.4 meV/Å
point 2
DAV:   8    -0.313761578748E+03   -0.81718E-06   -0.60750E-06  2064   0.853E-03
   1 F= -.31376158E+03 E0= -.31376158E+03  d E =-.427382E-21
  in kB     -12.81584    -5.40933    -5.48480     0.14746     0.00175    -0.01535
  largest force 9.1 meV/Å
point 3
DAV:   5    -0.313761644251E+03   -0.50275E-06   -0.57556E-06  2112   0.930E-03
   1 F= -.31376164E+03 E0= -.31376164E+03  d E =-.108093E-19
  in kB     -12.90916    -5.41165    -5.50640     0.13701    -0.03762    -0.01029
  largest force 6.5 meV/Å
point 4
DAV:   5    -0.313761597659E+03   -0.24643E-05   -0.17493E-05  3016   0.137E-02
   1 F= -.31376160E+03 E0= -.31376160E+03  d E =-.716377E-19
  in kB     -12.98419    -5.39345    -5.49340     0.14263    -0.09779    -0.00486
  largest force 4.3 meV/Å
point 5
DAV:  14    -0.313761586266E+03   -0.81855E-10   -0.54299E-09  1344   0.601E-04
   1 F= -.31376159E+03 E0= -.31376159E+03  d E =-.154542E-17
  in kB     -12.96807    -5.37299    -5.48166     0.15421    -0.12877    -0.00812
  largest force 7.4 meV/Å
point 6
DAV:  14    -0.313761599463E+03   -0.17772E-08   -0.13210E-08  1272   0.106E-03
   1 F= -.31376160E+03 E0= -.31376160E+03  d E =-.825788E-17
  in kB     -12.87053    -5.36743    -5.47298     0.16628    -0.10143    -0.01662
  largest force 6.5 meV/Å
point 7
DAV:  14    -0.313761634338E+03   -0.50568E-09   -0.40193E-09  1176   0.509E-04
   1 F= -.31376163E+03 E0= -.31376163E+03  d E =-.468067E-16
  in kB     -12.90929    -5.38465    -5.48621     0.15220    -0.08546    -0.01016
  largest force 3.0 meV/Å
point 8
DAV:  14    -0.313761634337E+03    0.50204E-09   -0.16879E-10  1152   0.816E-05
   1 F= -.31376163E+03 E0= -.31376163E+03  d E =-.118396E-15
  in kB     -12.90923    -5.38464    -5.48612     0.15219    -0.08546    -0.01017
  largest force 3.1 meV/Å
```

The last point's cell, positions and forces are:

```
  volume of cell :      615.67
      direct lattice vectors                 reciprocal lattice vectors
     7.356975000  0.000783100  0.000047900     0.135928573 -0.028288016 -0.020095671
     1.849134300  8.886483600 -0.001532800    -0.000011807  0.112528392 -0.026175133
     1.848111400  2.190677600  9.417014500    -0.000000693  0.000018460  0.106186609

 POSITION                                       TOTAL-FORCE (eV/Angst)
 -----------------------------------------------------------------------------------
      6.96957      6.71972      4.68620        -0.000378     -0.000479     -0.000005
      9.06257      7.63978      3.76405         0.000017      0.000749      0.000388
      7.22120      2.23613      2.29997         0.000011     -0.000079     -0.000193
      7.26814      8.19405      7.03778         0.000148      0.000313     -0.000129
      5.38299      9.31152      5.60092         0.000021     -0.000072     -0.000117
      7.17496      4.57021      3.09465         0.000079      0.000108     -0.000091
      5.39327      4.83205      5.32248         0.000159      0.000398     -0.000384
      3.51334      2.90948      5.79840         0.000123     -0.000053     -0.000129
      7.31632      5.72066      6.65670         0.000115     -0.000547     -0.000064
      1.71182      1.88707      4.18875         0.000067     -0.000135      0.000041
      7.27043      3.14849      6.18584        -0.000105     -0.000002      0.000567
      1.71535      5.97567      1.56924         0.000001      0.000162     -0.000266
      1.73701      1.86087      0.49288         0.000074      0.000260      0.000244
      3.05899      9.08224      2.28351         0.000441      0.000086     -0.000314
      3.46751      5.66208      6.64908        -0.000136      0.000091      0.000328
      3.80238      6.69563      4.69586         0.000348     -0.000112      0.000045
      3.55412      2.16426      2.28767         0.000013      0.000215      0.000030
      3.52228      8.18738      7.04891        -0.000132      0.000037      0.000094
      9.08078      9.47938      5.56162        -0.000090     -0.000418     -0.000020
      3.59919      4.52642      3.08813        -0.000054      0.000365     -0.000053
      9.06871      5.06498      4.87838        -0.000274      0.000350     -0.000545
      5.38027      1.86461      4.21182         0.000168     -0.000171      0.000120
      9.14412      3.63701      7.89125        -0.000119      0.000110      0.000070
      5.38640      8.38323      2.77353        -0.000056     -0.000147      0.000009
      5.32557      3.60507      7.93112         0.000177      0.000041     -0.000059
      5.38401      5.93245      1.58896         0.000074      0.000301      0.000415
      5.35277      1.84170      0.38626        -0.000018     -0.000211      0.000029
      7.70439      9.10258      2.27149        -0.000440      0.000001     -0.000135
      9.06177      9.69722      3.62547         0.000096      0.001699      0.000161
      7.20549      4.70453      4.99536        -0.000048     -0.000459      0.000166
      7.26043      8.14730      8.98104        -0.000014      0.000273      0.000023
      7.21261      4.53819      8.02405        -0.000136      0.000370     -0.000342
      3.54877      1.16579      3.88390         0.000073      0.000065      0.000235
      3.57671      4.66542      5.00240        -0.000357     -0.000438      0.000307
      3.53715      8.16019      8.99385         0.000045      0.000070      0.000001
      3.55010      4.74999      8.20440         0.000235     -0.000054     -0.000187
      5.40670      9.93831      8.87377        -0.000527     -0.000316     -0.000129
      9.08479      6.36485      9.20681        -0.000277     -0.000719      0.001429
      9.06935      9.96612      8.88490         0.000543     -0.000205      0.000002
      5.39294      6.37169      9.14086         0.000431     -0.000757      0.000181
      7.23131      0.68841      0.60180         0.000205     -0.000848      0.000015
      1.68766      3.56020      2.04549        -0.000002     -0.002083      0.002177
      5.39316      7.05040      6.26709         0.000043      0.001370      0.000907
      7.24571      6.93858      2.50379         0.000006     -0.001236     -0.001176
      1.70122      1.66014      6.56733         0.000504      0.002692     -0.000682
      3.53461      0.59304      0.71359         0.000020      0.000317     -0.002377
      5.40388      3.54231      1.95399        -0.000343     -0.002194      0.002092
      9.07257      7.14966      5.99399         0.000162     -0.000601     -0.000584
      3.53104      6.93199      2.51331         0.000131     -0.000747     -0.001425
      5.39624      1.68950      6.56844        -0.001027      0.002637     -0.000672
 -----------------------------------------------------------------------------------
    total drift:                               -0.000616     -0.001079     -0.005258
```

Strain 1 reversed is ε₁ = −1%.

```
point 1
DAV:  10    -0.313756079622E+03    0.22105E-05   -0.29421E-06  2008   0.923E-03
   1 F= -.31375608E+03 E0= -.31375608E+03  d E =-.127328E-23
  in kB      11.30789     0.69451     0.52843    -0.00472     0.05724    -0.01071
  largest force 57.6 meV/Å
point 2
DAV:   7    -0.313759312290E+03   -0.10110E-06   -0.17236E-05  2952   0.173E-02
   1 F= -.31375931E+03 E0= -.31375931E+03  d E =-.158829E-13
  in kB       9.42812     0.68880     1.04837    -0.09089    -0.00793     0.02329
  largest force 8.7 meV/Å
point 3
DAV:   5    -0.313759395756E+03   -0.15771E-05   -0.19973E-05  2760   0.156E-02
   1 F= -.31375940E+03 E0= -.31375940E+03  d E =-.643508E-41
  in kB       9.47206     0.73862     1.08269    -0.08927    -0.00274     0.01900
  largest force 5.4 meV/Å
point 4
DAV:   5    -0.313759404921E+03   -0.73394E-06   -0.72584E-06  2200   0.110E-02
   1 F= -.31375940E+03 E0= -.31375940E+03  d E =-.354806E-36
  in kB       9.50739     0.71947     1.05769    -0.08779     0.03435     0.01156
  largest force 6.2 meV/Å
point 5
DAV:  14    -0.313759379376E+03   -0.98771E-09   -0.10063E-08  1344   0.660E-04
   1 F= -.31375938E+03 E0= -.31375938E+03  d E =-.107626E-32
  in kB       9.55499     0.69845     1.01865    -0.08457     0.07735     0.00904
  largest force 5.8 meV/Å
point 6
DAV:  14    -0.313759410976E+03   -0.60390E-09   -0.67487E-09  1296   0.746E-04
   1 F= -.31375941E+03 E0= -.31375941E+03  d E =-.139887E-28
  in kB       9.51983     0.71399     1.04157    -0.08532     0.03989     0.01294
  largest force 2.6 meV/Å
point 7
DAV:  14    -0.313759410976E+03    0.76398E-10   -0.86627E-11  1176   0.644E-05
   1 F= -.31375941E+03 E0= -.31375941E+03  d E =-.199023E-28
  in kB       9.51987     0.71396     1.04150    -0.08534     0.03983     0.01292
  largest force 3.0 meV/Å
```

The last point's cell, positions and forces are:

```
  volume of cell :      603.48
      direct lattice vectors                 reciprocal lattice vectors
     7.211292400  0.000783100  0.000047900     0.138674604 -0.028288014 -0.020095672
     1.812517700  8.886483600 -0.001532800    -0.000012046  0.112528392 -0.026175133
     1.811515200  2.190677600  9.417014500    -0.000000707  0.000018460  0.106186609

 POSITION                                       TOTAL-FORCE (eV/Angst)
 -----------------------------------------------------------------------------------
      6.83102      6.71033      4.68663         0.000171      0.000083     -0.000219
      8.88645      7.66929      3.75602        -0.000005     -0.000146     -0.000166
      7.08160      2.23301      2.28932        -0.000001     -0.000074     -0.000041
      7.12710      8.19317      7.03939        -0.000026      0.000109     -0.000196
      5.28114      9.31205      5.59561        -0.000089      0.000086     -0.000071
      7.01539      4.56315      3.09565         0.000478      0.000298      0.000145
      5.28486      4.83473      5.36560        -0.000034     -0.000387      0.000169
      3.43439      2.91802      5.82028         0.000002     -0.000189      0.000021
      7.19527      5.71033      6.64345        -0.000198      0.000056     -0.000063
      1.66388      1.89348      4.19514        -0.000250      0.000446     -0.000165
      7.13544      3.12546      6.15583         0.000028     -0.000039     -0.000437
      1.68315      5.96257      1.56861        -0.000056      0.000079     -0.000093
      1.70746      1.86756      0.48686        -0.000012      0.000047     -0.000341
      3.03359      9.09466      2.27873         0.000267      0.000030     -0.000240
      3.37237      5.66067      6.64212         0.000066      0.000033     -0.000260
      3.73146      6.69023      4.69450        -0.000456      0.000244     -0.000213
      3.47824      2.15750      2.29108        -0.000001     -0.000107     -0.000296
      3.44830      8.18492      7.04820        -0.000024      0.000130     -0.000346
      8.89613      9.47045      5.56328         0.000054      0.000275     -0.000178
      3.54230      4.52166      3.09014        -0.000456      0.000145      0.000084
      8.88948      5.09359      4.81631        -0.000018     -0.000157      0.000836
      5.28433      1.89014      4.21372         0.000285      0.000094     -0.000093
      8.95369      3.63624      7.89943         0.000119     -0.000024     -0.000095
      5.28126      8.36719      2.78883         0.000014      0.000177      0.000106
      5.22740      3.60786      7.93451        -0.000010      0.000135     -0.000172
      5.27533      5.93056      1.58424         0.000074     -0.000157     -0.000400
      5.23976      1.84426      0.39881        -0.000005      0.000266     -0.000276
      7.52323      9.11431      2.27544        -0.000268      0.000011     -0.000316
      8.88773      9.72358      3.63195         0.000139     -0.000975      0.000462
      7.06509      4.67907      4.99463         0.000055      0.000200     -0.000608
      7.11799      8.15029      8.98044         0.000047     -0.000051     -0.000267
      7.07809      4.58469      8.05342         0.000260      0.000277     -0.000372
      3.47887      1.15081      3.87491        -0.000058     -0.000264     -0.000462
      3.50231      4.65439      5.00037        -0.000012      0.000123     -0.000781
      3.46438      8.15683      8.98993        -0.000051      0.000070     -0.000261
      3.48065      4.73708      8.19137        -0.000083      0.000206     -0.000061
      5.29637      9.93854      8.87023         0.000056     -0.000242     -0.000593
      8.89935      6.35584      9.20910         0.000095      0.000066     -0.000271
      8.89170      9.96491      8.88861        -0.000136      0.000231     -0.000551
      5.28975      6.36813      9.13176        -0.000089      0.000208      0.000019
      7.08712      0.68632      0.60696        -0.000030      0.000109      0.000148
      1.65664      3.56479      2.03534        -0.000136      0.000650     -0.000393
      5.28717      7.04551      6.26785         0.000298     -0.000676     -0.000473
      7.10053      6.93585      2.51691        -0.000502      0.000950      0.002816
      1.66487      1.65296      6.57761        -0.000983     -0.002009     -0.000445
      3.46296      0.58163      0.73137        -0.000464     -0.000586      0.002644
      5.29263      3.54060      1.95070         0.000295      0.001594      0.001522
      8.89076      7.15321      5.96889        -0.000596      0.000876     -0.000939
      3.46416      6.93230      2.52550         0.000864      0.000271      0.002584
      5.29121      1.69382      6.57548         0.001378     -0.002492     -0.000402
 -----------------------------------------------------------------------------------
    total drift:                                0.000826      0.000038     -0.003614
```

Strain 2 is ε₂ = 1%.

```
point 1
DAV:  11    -0.313762029303E+03    0.10410E-05   -0.16371E-06  1728   0.819E-03
   1 F= -.31376203E+03 E0= -.31376203E+03  d E =-.339428E-31
  in kB      -4.98404   -12.52027    -4.88080     0.01610    -0.00350    -0.00246
  largest force 46.7 meV/Å
point 2
DAV:   8    -0.313764532862E+03    0.11181E-06   -0.15995E-05  2720   0.121E-02
   1 F= -.31376453E+03 E0= -.31376453E+03  d E =-.384199E-27
  in kB      -4.98481   -10.65984    -4.38667     0.04651    -0.33802     0.01826
  largest force 36.3 meV/Å
point 3
DAV:   8    -0.313764611042E+03   -0.57591E-06   -0.72964E-06  2208   0.846E-03
   1 F= -.31376461E+03 E0= -.31376461E+03  d E =-.120660E-21
  in kB      -5.05431   -10.75328    -4.25713     0.00781    -0.15585     0.00123
  largest force 30.1 meV/Å
point 4
DAV:   6    -0.313765117672E+03    0.11816E-05   -0.49709E-06  2064   0.918E-03
   1 F= -.31376512E+03 E0= -.31376512E+03  d E =-.107795E-19
  in kB      -5.02214   -10.99613    -4.39726     0.01438    -0.19452     0.00385
  largest force 4.3 meV/Å
point 5
DAV:  14    -0.313765116984E+03    0.54752E-09   -0.44977E-09  1320   0.509E-04
   1 F= -.31376512E+03 E0= -.31376512E+03  d E =-.831831E-18
  in kB      -5.03488   -10.96070    -4.41564     0.00875    -0.18203     0.00611
  largest force 4.4 meV/Å
point 6
DAV:  14    -0.313765126657E+03   -0.10914E-09   -0.47283E-09  1248   0.528E-04
   1 F= -.31376513E+03 E0= -.31376513E+03  d E =-.141785E-16
  in kB      -5.03610   -10.93150    -4.39287     0.00841    -0.18603     0.00789
  largest force 2.9 meV/Å
point 7
DAV:  14    -0.313765126656E+03    0.40018E-10   -0.10566E-10  1152   0.715E-05
   1 F= -.31376513E+03 E0= -.31376513E+03  d E =-.105862E-15
  in kB      -5.03610   -10.93150    -4.39288     0.00839    -0.18605     0.00787
  largest force 2.9 meV/Å
```

The last point's cell, positions and forces are:

```
  volume of cell :      615.67
      direct lattice vectors                 reciprocal lattice vectors
     7.284133700  0.000790900  0.000047900     0.137287858 -0.028007936 -0.020095671
     1.830826000  8.975348400 -0.001532800    -0.000011925  0.111414250 -0.026175133
     1.829813300  2.212584400  9.417014500    -0.000000700  0.000018277  0.106186609

 POSITION                                       TOTAL-FORCE (eV/Angst)
 -----------------------------------------------------------------------------------
      6.90281      6.77290      4.68539         0.000466      0.000630      0.000202
      8.97528      7.73559      3.75971         0.000029     -0.000265      0.000242
      7.15052      2.25316      2.29146         0.000007      0.000192      0.000207
      7.19669      8.27038      7.04014         0.000053     -0.000014      0.000142
      5.33245      9.40841      5.60214        -0.000011     -0.000159      0.000429
      7.09702      4.60943      3.09334        -0.000030     -0.000041      0.000331
      5.33827      4.89312      5.33520         0.000008     -0.000328      0.000187
      3.47378      2.94695      5.80235        -0.000056     -0.000599     -0.000174
      7.25532      5.76816      6.64881        -0.000045      0.000169      0.000012
      1.68673      1.88967      4.19465        -0.000256      0.000174      0.000172
      7.20304      3.16748      6.15566        -0.000021     -0.000022      0.000227
      1.69909      6.02776      1.56975        -0.000098     -0.000190      0.000177
      1.72071      1.88461      0.48935         0.000097      0.000051      0.000133
      3.04427      9.17371      2.27996         0.000027      0.000547     -0.000116
      3.42019      5.71604      6.64546         0.000064      0.000009      0.000078
      3.76470      6.75177      4.69324         0.000281      0.000745      0.000228
      3.51718      2.17978      2.28858         0.000031      0.000167      0.000339
      3.48607      8.26512      7.04898        -0.000058     -0.000029      0.000142
      8.98860      9.56501      5.56565         0.000031      0.000023      0.000493
      3.56895      4.56587      3.08693         0.000057      0.000311      0.000084
      8.97951      5.13643      4.84847        -0.000082      0.000001      0.000005
      5.33411      1.87709      4.21735         0.000180      0.000053      0.000155
      9.04718      3.68072      7.89921         0.000083     -0.000268     -0.000221
      5.33442      8.46362      2.78310         0.000015     -0.000191      0.000238
      5.27766      3.64833      7.93637        -0.000011     -0.000293     -0.000336
      5.32968      5.99314      1.58939         0.000191     -0.000088      0.000098
      5.29734      1.86187      0.39556        -0.000072      0.000054     -0.000052
      7.61838      9.19169      2.27384        -0.000171      0.000298     -0.000333
      8.97566      9.80718      3.62842        -0.000621     -0.000785      0.000258
      7.13612      4.74102      4.99577         0.000033     -0.000334      0.000012
      7.18898      8.23363      8.98310         0.000035      0.000086      0.000167
      7.14524      4.62664      8.04876         0.000150     -0.000286      0.000381
      3.51471      1.17025      3.88023        -0.000401     -0.000510      0.000272
      3.53817      4.70832      5.00194        -0.000109     -0.000011     -0.000009
      3.50027      8.24186      8.99229        -0.000039     -0.000058      0.000238
      3.51348      4.80329      8.20295        -0.000157     -0.000478     -0.000001
      5.35155     10.03333      8.87923        -0.000468      0.001392     -0.002449
      8.99110      6.43184      9.20478         0.000019     -0.000662     -0.000052
      8.97996     10.06059      8.89304         0.000405      0.000553      0.000395
      5.34172      6.43902      9.13333         0.000055     -0.000197     -0.000247
      7.15904      0.68893      0.60242        -0.000371      0.000374     -0.000694
      1.67133      3.59992      2.03625         0.000160      0.000558     -0.000393
      5.33995      7.11639      6.26297        -0.000402     -0.000860     -0.000550
      7.17471      7.01312      2.51063         0.000129     -0.000316     -0.000643
      1.68152      1.67185      6.57263         0.000486      0.000470      0.000198
      3.49818      0.59205      0.72209         0.000097      0.000144     -0.001354
      5.34888      3.58152      1.94980         0.000010      0.000535     -0.001017
      8.98158      7.22046      5.97799         0.000443     -0.000951     -0.000017
      3.49621      7.00888      2.51796        -0.000019     -0.000680      0.001909
      5.34524      1.70570      6.57446        -0.000144      0.001082      0.000509
 -----------------------------------------------------------------------------------
    total drift:                               -0.000210     -0.000283     -0.005608
```

Strain 2 reversed is ε₂ = −1%.

```
point 1
DAV:  11    -0.313762013427E+03    0.85537E-06   -0.14148E-06  1728   0.822E-03
   1 F= -.31376201E+03 E0= -.31376201E+03  d E =-.254864E-12
  in kB       1.05946     8.28978     0.38892    -0.00331    -0.01401    -0.00148
  largest force 49.1 meV/Å
point 2
DAV:   8    -0.313765027550E+03   -0.11679E-05   -0.11048E-05  2416   0.105E-02
   1 F= -.31376503E+03 E0= -.31376503E+03  d E =-.272847E-37
  in kB       1.09837     6.43279    -0.10293    -0.03316     0.19854     0.01848
  largest force 26.7 meV/Å
point 3
DAV:   6    -0.313765152585E+03    0.60703E-06   -0.19740E-06  1792   0.727E-03
   1 F= -.31376515E+03 E0= -.31376515E+03  d E =-.101517E-35
  in kB       1.11820     6.53970    -0.11856     0.00558     0.10398     0.01432
  largest force 23.5 meV/Å
point 4
DAV:   5    -0.313765218394E+03   -0.79511E-06   -0.94933E-06  2200   0.115E-02
   1 F= -.31376522E+03 E0= -.31376522E+03  d E =-.747636E-35
  in kB       1.09712     6.58571    -0.08756     0.00030     0.12744     0.01231
  largest force 19.9 meV/Å
point 5
DAV:  14    -0.313765197220E+03   -0.89858E-09   -0.18887E-08  1320   0.120E-03
   1 F= -.31376520E+03 E0= -.31376520E+03  d E =-.678628E-33
  in kB       1.08931     6.58580    -0.03061    -0.01437     0.16296     0.01321
  largest force 12.4 meV/Å
point 6
DAV:  14    -0.313765252136E+03   -0.51114E-09   -0.11056E-08  1248   0.796E-04
   1 F= -.31376525E+03 E0= -.31376525E+03  d E =-.102793E-30
  in kB       1.09654     6.54267    -0.05722    -0.00716     0.15773     0.01101
  largest force 8.4 meV/Å
point 7
DAV:  14    -0.313765268798E+03    0.36562E-09   -0.34526E-09  1176   0.467E-04
   1 F= -.31376527E+03 E0= -.31376527E+03  d E =-.113370E-33
  in kB       1.10214     6.51911    -0.07479    -0.00144     0.15935     0.00947
  largest force 3.9 meV/Å
point 8
DAV:  14    -0.313765271815E+03   -0.17317E-08   -0.52893E-09  1152   0.522E-04
   1 F= -.31376527E+03 E0= -.31376527E+03  d E =-.116687E-31
  in kB       1.10512     6.50890    -0.07643     0.00046     0.15768     0.01073
  largest force 0.6 meV/Å
point 9
DAV:  14    -0.313765271814E+03   -0.90949E-10   -0.13911E-10  1152   0.625E-05
   1 F= -.31376527E+03 E0= -.31376527E+03  d E =-.301599E-30
  in kB       1.10516     6.50890    -0.07642     0.00047     0.15768     0.01073
  largest force 0.6 meV/Å
```

The last point's cell, positions and forces are:

```
  volume of cell :      603.48
      direct lattice vectors                 reciprocal lattice vectors
     7.284133700  0.000775300  0.000047900     0.137287858 -0.028573753 -0.020095671
     1.830826000  8.797618800 -0.001532800    -0.000011926  0.113665042 -0.026175133
     1.829813300  2.168770800  9.417014500    -0.000000700  0.000018647  0.106186609

 POSITION                                       TOTAL-FORCE (eV/Angst)
 -----------------------------------------------------------------------------------
      6.89929      6.65753      4.68825         0.000011     -0.000020     -0.000043
      8.97497      7.57293      3.75856        -0.000022     -0.000015     -0.000052
      7.15296      2.21562      2.29767         0.000009     -0.000001      0.000003
      7.19835      8.11558      7.03693        -0.000005      0.000003      0.000055
      5.33219      9.21617      5.59432        -0.000001      0.000028     -0.000009
      7.09478      4.52234      3.09795         0.000094      0.000035     -0.000026
      5.33945      4.77491      5.34900        -0.000022      0.000044     -0.000212
      3.47365      2.88144      5.81747         0.000078     -0.000245      0.000376
      7.25477      5.66285      6.65093         0.000035     -0.000097     -0.000009
      1.68807      1.88748      4.18923        -0.000034      0.000005      0.000003
      7.20259      3.10368      6.18191        -0.000046      0.000005      0.000025
      1.69880      5.91165      1.56705         0.000029     -0.000029     -0.000021
      1.72319      1.84351      0.48968        -0.000001     -0.000002      0.000018
      3.05065      9.00429      2.28057        -0.000016     -0.000067      0.000038
      3.42083      5.60767      6.64628        -0.000011      0.000006      0.000018
      3.76838      6.63517      4.69648         0.000099     -0.000063     -0.000005
      3.51419      2.14091      2.29023        -0.000000     -0.000049     -0.000105
      3.48417      8.10569      7.04775         0.000029     -0.000002      0.000028
      8.98763      9.38405      5.55857         0.000031      0.000045     -0.000066
      3.57082      4.48025      3.09176        -0.000115      0.000053     -0.000112
      8.97867      5.02112      4.85013        -0.000022      0.000059     -0.000020
      5.33052      1.87806      4.20669         0.000036     -0.000008      0.000000
      9.04925      3.59487      7.89143         0.000013      0.000047      0.000042
      5.33370      8.28631      2.77820         0.000010     -0.000006     -0.000035
      5.27620      3.56688      7.92951         0.000054      0.000056      0.000092
      5.33000      5.87094      1.58496        -0.000010      0.000025      0.000009
      5.29519      1.82348      0.39302         0.000016     -0.000054      0.000009
      7.60959      9.02567      2.27340         0.000020     -0.000097      0.000035
      8.97611      9.61431      3.62877        -0.000047      0.000101     -0.000028
      7.13465      4.64084      4.99554         0.000003      0.000031      0.000089
      7.18962      8.06432      8.97865        -0.000107     -0.000054     -0.000012
      7.14656      4.50539      8.03567         0.000012      0.000103     -0.000074
      3.51295      1.14450      3.87781        -0.000063      0.000097      0.000093
      3.54034      4.61219      5.00104         0.000079     -0.000071      0.000025
      3.50039      8.07499      8.99088         0.000076     -0.000038     -0.000064
      3.51758      4.68240      8.19206        -0.000002      0.000114      0.000074
      5.35115      9.84297      8.86366        -0.000030      0.000460     -0.000098
      8.99139      6.28763      9.21228        -0.000036      0.000561     -0.000191
      8.98094      9.87008      8.87924         0.000032     -0.000515      0.000137
      5.34172      6.30044      9.14102         0.000027     -0.000325      0.000083
      7.15913      0.68519      0.60573         0.000007     -0.000038     -0.000064
      1.67280      3.52372      2.04451        -0.000029     -0.000190     -0.000026
      5.34041      6.97967      6.27185        -0.000057     -0.000013     -0.000045
      7.17148      6.86235      2.51082         0.000095      0.000121     -0.000073
      1.68351      1.64196      6.57107         0.000001     -0.000106      0.000156
      3.49899      0.58252      0.72188         0.000025      0.000103     -0.000223
      5.34762      3.50022      1.95964        -0.000002      0.000113      0.000119
      8.98112      7.08192      5.98387        -0.000012     -0.000167     -0.000212
      3.49932      6.85628      2.51912         0.000027     -0.000146      0.000382
      5.34292      1.67850      6.56802        -0.000260      0.000205     -0.000085
 -----------------------------------------------------------------------------------
    total drift:                                0.000913     -0.002579     -0.003259
```

Strain 3 is ε₃ = 1%.

```
point 1
DAV:  11    -0.313759632140E+03    0.89510E-06   -0.15845E-06  1728   0.829E-03
   1 F= -.31375963E+03 E0= -.31375963E+03  d E =-.114646E-36
  in kB      -4.77356    -5.00755   -13.76790     0.00536     0.28743     0.01264
  largest force 58.7 meV/Å
point 2
DAV:   9    -0.313764689899E+03   -0.21787E-06   -0.23147E-06  1952   0.603E-03
   1 F= -.31376469E+03 E0= -.31376469E+03  d E =-.771809E-31
  in kB      -5.30966    -4.53209   -10.96784    -0.06252     0.10142     0.03100
  largest force 7.3 meV/Å
point 3
DAV:   6    -0.313764790194E+03    0.22783E-06   -0.14999E-06  1808   0.576E-03
   1 F= -.31376479E+03 E0= -.31376479E+03  d E =-.539871E-26
  in kB      -5.32351    -4.48328   -11.09417    -0.06644     0.11325     0.02118
  largest force 4.3 meV/Å
point 4
DAV:   5    -0.313764786873E+03   -0.74250E-06   -0.61855E-06  2176   0.972E-03
   1 F= -.31376479E+03 E0= -.31376479E+03  d E =-.223400E-23
  in kB      -5.33011    -4.51846   -11.15566    -0.07726     0.16803     0.02090
  largest force 3.4 meV/Å
point 5
DAV:  14    -0.313764737532E+03   -0.18190E-10   -0.10678E-08  1336   0.665E-04
   1 F= -.31376474E+03 E0= -.31376474E+03  d E =-.137677E-20
  in kB      -5.32383    -4.54639   -11.19635    -0.09529     0.24061     0.02298
  largest force 8.5 meV/Å
point 6
DAV:  14    -0.313764788689E+03    0.17844E-08   -0.77309E-09  1248   0.630E-04
   1 F= -.31376479E+03 E0= -.31376479E+03  d E =-.724094E-19
  in kB      -5.33246    -4.52410   -11.13652    -0.08515     0.19007     0.02322
  largest force 3.6 meV/Å
point 7
DAV:  14    -0.313764803258E+03    0.10950E-08   -0.96342E-09  1200   0.691E-04
   1 F= -.31376480E+03 E0= -.31376480E+03  d E =-.702265E-18
  in kB      -5.35296    -4.51153   -11.08948    -0.08159     0.15334     0.02523
  largest force 0.9 meV/Å
point 8
DAV:  14    -0.313764803251E+03   -0.49113E-10   -0.12661E-10  1152   0.717E-05
   1 F= -.31376480E+03 E0= -.31376480E+03  d E =-.295491E-17
  in kB      -5.35294    -4.51144   -11.08941    -0.08157     0.15333     0.02522
  largest force 0.9 meV/Å
```

The last point's cell, positions and forces are:

```
  volume of cell :      615.67
      direct lattice vectors                 reciprocal lattice vectors
     7.284133700  0.000783100  0.000048400     0.137287858 -0.028288015 -0.019896704
     1.830826000  8.886483600 -0.001548100    -0.000011925  0.112528392 -0.025915973
     1.829813300  2.190677600  9.511184600    -0.000000701  0.000018460  0.105135258

 POSITION                                       TOTAL-FORCE (eV/Angst)
 -----------------------------------------------------------------------------------
      6.90072      6.71424      4.74128        -0.000060      0.000002     -0.000002
      8.97650      7.65507      3.80208         0.000024      0.000025     -0.000052
      7.15103      2.23243      2.31053         0.000006     -0.000016     -0.000085
      7.19929      8.19173      7.11551        -0.000022     -0.000108     -0.000097
      5.33173      9.30781      5.64443        -0.000016     -0.000052      0.000109
      7.09808      4.56572      3.13907         0.000004     -0.000028     -0.000128
      5.33820      4.83355      5.39944        -0.000055      0.000011      0.000182
      3.47097      2.91114      5.86055        -0.000027      0.000033     -0.000006
      7.25587      5.70839      6.72107        -0.000106      0.000078      0.000111
      1.68561      1.87345      4.22639        -0.000047     -0.000013     -0.000055
      7.20583      3.11921      6.20529        -0.000002     -0.000116     -0.000155
      1.70036      5.97993      1.58058         0.000013      0.000093     -0.000017
      1.72263      1.86642      0.48726        -0.000060     -0.000106      0.000111
      3.04125      9.07963      2.29038         0.000008     -0.000029     -0.000018
      3.41923      5.65674      6.71874         0.000089      0.000020     -0.000174
      3.76794      6.69371      4.74866         0.000004     -0.000007     -0.000030
      3.51528      2.15573      2.31060        -0.000051      0.000098     -0.000092
      3.48280      8.18393      7.12627         0.000001     -0.000051     -0.000078
      8.98787      9.46955      5.60761        -0.000056     -0.000000      0.000051
      3.56744      4.52438      3.13078        -0.000011     -0.000024     -0.000156
      8.97907      5.08560      4.91172         0.000057     -0.000103      0.000081
      5.33290      1.86343      4.24881         0.000060      0.000096     -0.000105
      9.03993      3.64244      7.98163         0.000051      0.000033     -0.000083
      5.33465      8.37582      2.80737         0.000001     -0.000047      0.000053
      5.28465      3.61528      8.01394        -0.000112      0.000004     -0.000030
      5.32872      5.94005      1.59901        -0.000061     -0.000026     -0.000052
      5.29508      1.84699      0.40255         0.000042      0.000083      0.000085
      7.62323      9.09690      2.28686        -0.000038      0.000018      0.000116
      8.97651      9.70924      3.65650         0.000021      0.000005      0.000034
      7.13660      4.68516      5.05484         0.000058      0.000008     -0.000005
      7.18940      8.15883      9.06803         0.000081     -0.000142     -0.000061
      7.14997      4.59040      8.14510         0.000067     -0.000112      0.000073
      3.51321      1.15399      3.91453         0.000033     -0.000101      0.000058
      3.53785      4.66073      5.05772        -0.000041      0.000032     -0.000001
      3.50013      8.16889      9.08043        -0.000139      0.000039      0.000095
      3.51333      4.74983      8.28517        -0.000068     -0.000141      0.000039
      5.35188      9.94563      8.94688         0.000660      0.000140      0.000514
      8.99060      6.36454      9.31013         0.000452      0.000068     -0.000264
      8.97971      9.97049      8.96657        -0.000620      0.000556     -0.000403
      5.34191      6.37703      9.22865        -0.000393     -0.000412     -0.000000
      7.15804      0.68159      0.60748         0.000061     -0.000296     -0.000094
      1.67172      3.56055      2.04752        -0.000104      0.000525     -0.000132
      5.34016      7.04633      6.33650         0.000221     -0.000127      0.000525
      7.17293      6.93362      2.55164         0.000027      0.000363      0.000281
      1.68102      1.65449      6.63336        -0.000159     -0.000412     -0.000293
      3.49876      0.58287      0.72617         0.000071     -0.000177      0.000570
      5.34786      3.54516      1.96780        -0.000002      0.000372     -0.000681
      8.98042      7.15599      6.03368         0.000043      0.000253      0.000412
      3.49870      6.93013      2.56031        -0.000052      0.000367     -0.000188
      5.34599      1.69379      6.63157         0.000148     -0.000675      0.000037
 -----------------------------------------------------------------------------------
    total drift:                                0.000635      0.000438     -0.002523
```

Strain 3 reversed is ε₃ = −1%.

```
point 1
DAV:  11    -0.313758580002E+03    0.14917E-05   -0.28400E-06  1880   0.831E-03
   1 F= -.31375858E+03 E0= -.31375858E+03  d E =-.408303E-15
  in kB       0.77096     0.25140    10.07680     0.00558    -0.41712    -0.02157
  largest force 62.2 meV/Å
point 2
DAV:   7    -0.313763574352E+03    0.78318E-06   -0.23021E-05  3096   0.173E-02
   1 F= -.31376357E+03 E0= -.31376357E+03  d E =-.146464E-31
  in kB       1.26279    -0.22096     7.26472     0.04954    -0.15855    -0.01735
  largest force 5.2 meV/Å
point 3
DAV:   5    -0.313763607359E+03   -0.14442E-05   -0.12096E-05  2608   0.110E-02
   1 F= -.31376361E+03 E0= -.31376361E+03  d E =-.215456E-31
  in kB       1.30015    -0.23430     7.24600     0.04436    -0.13140    -0.01247
  largest force 7.8 meV/Å
point 4
DAV:   6    -0.313763536035E+03    0.97543E-06   -0.22909E-06  1848   0.970E-03
   1 F= -.31376354E+03 E0= -.31376354E+03  d E =-.391323E-28
  in kB       1.31254    -0.20834     7.32911     0.04134    -0.12139    -0.00345
  largest force 9.7 meV/Å
point 5
DAV:  14    -0.313763622497E+03   -0.18281E-08   -0.18785E-08  1344   0.840E-04
   1 F= -.31376362E+03 E0= -.31376362E+03  d E =-.498107E-26
  in kB       1.27737    -0.22098     7.32941     0.04351    -0.14867    -0.00881
  largest force 4.8 meV/Å
point 6
DAV:  14    -0.313763637405E+03   -0.34197E-09   -0.11208E-08  1248   0.821E-04
   1 F= -.31376364E+03 E0= -.31376364E+03  d E =-.975812E-26
  in kB       1.26411    -0.22359     7.36765     0.04950    -0.17719    -0.01265
  largest force 2.1 meV/Å
point 7
DAV:  14    -0.313763637405E+03    0.16735E-09   -0.16946E-10  1152   0.743E-05
   1 F= -.31376364E+03 E0= -.31376364E+03  d E =-.163988E-25
  in kB       1.26410    -0.22357     7.36762     0.04949    -0.17719    -0.01263
  largest force 1.9 meV/Å
```

The last point's cell, positions and forces are:

```
  volume of cell :      603.48
      direct lattice vectors                 reciprocal lattice vectors
     7.284133700  0.000783100  0.000047400     0.137287858 -0.028288015 -0.020298658
     1.830826000  8.886483600 -0.001517500    -0.000011926  0.112528392 -0.026439528
     1.829813300  2.190677600  9.322844400    -0.000000700  0.000018460  0.107259201

 POSITION                                       TOTAL-FORCE (eV/Angst)
 -----------------------------------------------------------------------------------
      6.90331      6.71557      4.63414         0.000025      0.000032     -0.000110
      8.97422      7.65371      3.71574         0.000004      0.000225     -0.000113
      7.15264      2.23581      2.27837        -0.000045      0.000063     -0.000184
      7.19594      8.19461      6.96110         0.000003      0.000217     -0.000142
      5.33324      9.31641      5.55196        -0.000037      0.000054     -0.000198
      7.09451      4.56727      3.05206        -0.000137      0.000196     -0.000215
      5.33919      4.83545      5.28173         0.000070      0.000126     -0.000037
      3.47635      2.91714      5.75902         0.000004      0.000099      0.000102
      7.25386      5.72164      6.57886        -0.000021     -0.000211     -0.000269
      1.68947      1.90296      4.15538         0.000028      0.000129      0.000073
      7.19982      3.14646      6.12254        -0.000041     -0.000087      0.000097
      1.69808      5.95862      1.55673         0.000010      0.000023     -0.000149
      1.72115      1.86124      0.49167         0.000051     -0.000080     -0.000136
      3.05465      9.09640      2.26896         0.000014      0.000061     -0.000163
      3.42193      5.66698      6.57368        -0.000060      0.000021     -0.000103
      3.76367      6.69284      4.64315        -0.000020      0.000099     -0.000194
      3.51575      2.16511      2.26739         0.000014     -0.000029     -0.000246
      3.48705      8.18744      6.96958        -0.000045      0.000002     -0.000057
      8.98809      9.47769      5.51651        -0.000051      0.000122     -0.000119
      3.57171      4.52358      3.04771         0.000129      0.000051     -0.000134
      8.97916      5.07184      4.78599        -0.000117      0.000123     -0.000144
      5.33136      1.89266      4.17296        -0.000006     -0.000088      0.000139
      9.05409      3.63482      7.80921        -0.000054     -0.000031     -0.000032
      5.33375      8.37252      2.75637        -0.000060      0.000098     -0.000238
      5.27126      3.60189      7.85188         0.000137      0.000071     -0.000146
      5.33060      5.92414      1.57683        -0.000012      0.000126     -0.000284
      5.29705      1.83813      0.39016        -0.000072     -0.000182     -0.000154
      7.60502      9.11805      2.26057        -0.000035      0.000030     -0.000193
      8.97549      9.71178      3.60029         0.000061      0.000196     -0.000345
      7.13450      4.69474      4.93776        -0.000189      0.000224     -0.000058
      7.18882      8.14064      8.89353         0.000035      0.000036      0.000067
      7.14223      4.55216      7.94760         0.000024      0.000400     -0.000032
      3.51453      1.16034      3.84311        -0.000033      0.000373     -0.000094
      3.54014      4.65933      4.94604         0.000204     -0.000058      0.000046
      3.50058      8.14892      8.90194        -0.000026      0.000167      0.000154
      3.51804      4.73568      8.11004        -0.000018      0.000339     -0.000007
      5.35046      9.93215      8.79188        -0.000165     -0.000383      0.000587
      8.99123      6.35563      9.10788        -0.000199     -0.000515      0.000148
      8.98119      9.96021      8.80469         0.000061     -0.000057      0.000288
      5.34171      6.36379      9.04590         0.000230     -0.000193     -0.000528
      7.15978      0.69113      0.60052         0.000056     -0.000981      0.000185
      1.67245      3.56274      2.03336         0.000091      0.000147     -0.000150
      5.34017      7.05066      6.19701        -0.000112      0.000175     -0.000988
      7.17381      6.93977      2.47216        -0.000512      0.000371      0.000453
      1.68345      1.66006      6.51003        -0.000241     -0.001880     -0.000063
      3.49797      0.58996      0.71760         0.000031      0.000249      0.001012
      5.34864      3.53688      1.94401        -0.000070     -0.000673      0.000824
      8.98200      7.14650      5.92673        -0.000057      0.000151      0.001391
      3.49668      6.93321      2.48043         0.000422     -0.000379      0.000692
      5.34275      1.69127      6.51043         0.000729      0.001033     -0.000233
 -----------------------------------------------------------------------------------
    total drift:                                0.000894      0.000220     -0.002557
```

Strain 4 is ε₄ = 1.5%.

```
point 1
DAV:  11    -0.313762664874E+03    0.15262E-05   -0.32613E-06  1984   0.825E-03
   1 F= -.31376266E+03 E0= -.31376266E+03  d E =-.347807E-32
  in kB      -2.10265    -2.32704    -1.66249     0.01665    -6.78213    -0.00241
  largest force 49.2 meV/Å
point 2
DAV:   8    -0.313768380294E+03   -0.21286E-06   -0.10330E-05  2736   0.170E-02
   1 F= -.31376838E+03 E0= -.31376838E+03  d E =-.942125E-28
  in kB      -2.12852    -2.55858    -1.90983    -0.11176    -4.56698     0.00404
  largest force 13.1 meV/Å
point 3
DAV:   6    -0.313768574764E+03    0.11970E-05   -0.18212E-06  1912   0.788E-03
   1 F= -.31376857E+03 E0= -.31376857E+03  d E =-.386752E-27
  in kB      -2.08331    -2.51373    -1.93806    -0.10930    -4.74449     0.02999
  largest force 4.4 meV/Å
point 4
DAV:   5    -0.313768586750E+03   -0.37609E-06   -0.34668E-06  1792   0.732E-03
   1 F= -.31376859E+03 E0= -.31376859E+03  d E =-.302962E-26
  in kB      -2.10893    -2.49416    -1.91832    -0.12608    -4.77314     0.02781
  largest force 4.1 meV/Å
point 5
DAV:  14    -0.313768565715E+03   -0.13879E-08   -0.14069E-08  1344   0.113E-03
   1 F= -.31376857E+03 E0= -.31376857E+03  d E =-.377166E-24
  in kB      -2.12321    -2.47268    -1.90321    -0.15008    -4.75505     0.03444
  largest force 6.0 meV/Å
point 6
DAV:  14    -0.313768595449E+03   -0.11896E-08   -0.40596E-09  1224   0.500E-04
   1 F= -.31376860E+03 E0= -.31376860E+03  d E =-.334788E-22
  in kB      -2.10693    -2.49063    -1.90208    -0.13962    -4.72975     0.02942
  largest force 2.8 meV/Å
point 7
DAV:  14    -0.313768595449E+03    0.60027E-10   -0.81185E-11  1152   0.559E-05
   1 F= -.31376860E+03 E0= -.31376860E+03  d E =-.360218E-20
  in kB      -2.10689    -2.49066    -1.90211    -0.13962    -4.72975     0.02941
  largest force 2.8 meV/Å
```

The last point's cell, positions and forces are:

```
  volume of cell :      609.54
      direct lattice vectors                 reciprocal lattice vectors
     7.284133700  0.000783500  0.000053800     0.137287858 -0.028138881 -0.019884630
     1.830826000  8.886472100  0.065115800    -0.000011926  0.112731047 -0.027020616
     1.829813300  2.261305200  9.433444600    -0.000000701 -0.000777983  0.106192444

 POSITION                                       TOTAL-FORCE (eV/Angst)
 -----------------------------------------------------------------------------------
      6.90048      6.75491      4.73309        -0.000100      0.000069     -0.000136
      8.97647      7.67222      3.80985        -0.000005      0.000100     -0.000042
      7.15336      2.23985      2.30482        -0.000081     -0.000036     -0.000006
      7.19663      8.25569      7.09958        -0.000023     -0.000005     -0.000259
      5.33407      9.36120      5.66703        -0.000040     -0.000102     -0.000032
      7.10271      4.57721      3.13954        -0.000049     -0.000080     -0.000020
      5.33782      4.87960      5.38273        -0.000087     -0.000134     -0.000284
      3.47215      2.97735      5.87550        -0.000095      0.000224     -0.000304
      7.24830      5.76715      6.68909        -0.000029      0.000010      0.000126
      1.70465      1.93519      4.18808        -0.000077     -0.000281     -0.000011
      7.20438      3.16257      6.16197        -0.000028     -0.000202     -0.000527
      1.69805      5.96622      1.61217        -0.000055     -0.000020     -0.000009
      1.71960      1.86028      0.50210        -0.000100      0.000012      0.000036
      3.05817      9.10453      2.35114         0.000080      0.000036     -0.000058
      3.42727      5.72480      6.68636        -0.000050     -0.000060     -0.000384
      3.76935      6.73539      4.73873        -0.000042     -0.000033     -0.000108
      3.51333      2.16397      2.28488        -0.000078      0.000065     -0.000122
      3.48547      8.24800      7.10782        -0.000084      0.000061     -0.000211
      8.98697      9.51490      5.61971        -0.000106     -0.000222     -0.000062
      3.56315      4.53226      3.13460        -0.000104     -0.000073      0.000025
      8.97994      5.13295      4.90785         0.000028     -0.000259     -0.000146
      5.31527      1.93086      4.20363         0.000016     -0.000024     -0.000155
      9.03256      3.71295      7.92233        -0.000011      0.000040     -0.000229
      5.33477      8.37616      2.84103        -0.000105     -0.000068      0.000046
      5.29116      3.68227      7.96061        -0.000177     -0.000022     -0.000189
      5.32964      5.93037      1.63435        -0.000088     -0.000090     -0.000041
      5.29713      1.84227      0.42760        -0.000070      0.000124     -0.000143
      7.60793      9.12195      2.34830        -0.000112      0.000057     -0.000016
      8.97824      9.72482      3.69554        -0.000124     -0.000150     -0.000125
      7.13671      4.72990      5.03872        -0.000018      0.000637     -0.000342
      7.18718      8.21945      9.04344         0.000066      0.000059     -0.000180
      7.14784      4.66142      8.10751        -0.000098     -0.000587     -0.000083
      3.51372      1.16153      3.86804         0.000006     -0.000003     -0.000241
      3.53743      4.70256      5.04564        -0.000071      0.000477     -0.000285
      3.50049      8.22624      9.05132        -0.000214      0.000036     -0.000029
      3.51581      4.80823      8.23300        -0.000133      0.000028      0.000092
      5.34972     10.01110      8.95049         0.000269     -0.000091     -0.000561
      8.98851      6.42720      9.25364         0.000864     -0.000120      0.000706
      8.98095     10.03496      8.96614        -0.000210      0.001086     -0.000656
      5.34151      6.43817      9.18749        -0.000751      0.000553     -0.000043
      7.15749      0.68837      0.60992        -0.000167      0.000397     -0.000994
      1.67354      3.55757      2.06952        -0.000103     -0.002423      0.001403
      5.34020      7.09794      6.31273        -0.000887     -0.000331      0.000338
      7.17470      6.94413      2.55745         0.000777     -0.000420     -0.000456
      1.68192      1.71795      6.58003        -0.000435      0.000776     -0.001359
      3.49835      0.58924      0.72159         0.000816     -0.000313      0.002239
      5.34709      3.53916      2.00070         0.000766     -0.001295      0.000375
      8.98077      7.19566      6.03685         0.000337     -0.000277      0.002029
      3.49558      6.93868      2.56319         0.000569      0.000278      0.002339
      5.34501      1.75963      6.57745         0.000409      0.002596     -0.000908
 -----------------------------------------------------------------------------------
    total drift:                                0.000602      0.000070     -0.000236
```

Strain 4 reversed is ε₄ = −1.5%.

```
point 1
DAV:  11    -0.313762855151E+03    0.99558E-06   -0.16442E-06  1728   0.833E-03
   1 F= -.31376286E+03 E0= -.31376286E+03  d E =-.570865E-11
  in kB      -1.90977    -2.34459    -2.71810    -0.00595     6.64191    -0.00893
  largest force 50.4 meV/Å
point 2
DAV:   8    -0.313769253382E+03   -0.59707E-07   -0.84526E-06  2608   0.177E-02
   1 F= -.31376925E+03 E0= -.31376925E+03  d E =-.252371E-38
  in kB      -1.91050    -1.93460    -2.38776     0.09446     4.25493     0.01775
  largest force 13.5 meV/Å
point 3
DAV:   6    -0.313769404050E+03    0.68432E-06   -0.14269E-06  1856   0.613E-03
   1 F= -.31376940E+03 E0= -.31376940E+03  d E =-.327944E-34
  in kB      -1.94713    -2.03058    -2.36711     0.07514     4.33427    -0.02763
  largest force 4.2 meV/Å
point 4
DAV:   5    -0.313769415131E+03   -0.46746E-06   -0.47555E-06  2024   0.930E-03
   1 F= -.31376942E+03 E0= -.31376942E+03  d E =-.245861E-31
  in kB      -1.93324    -2.03545    -2.36898     0.07612     4.34910    -0.01829
  largest force 5.4 meV/Å
point 5
DAV:  14    -0.313769401962E+03   -0.71668E-09   -0.84163E-09  1336   0.733E-04
   1 F= -.31376940E+03 E0= -.31376940E+03  d E =-.549828E-32
  in kB      -1.93858    -2.03269    -2.37328     0.07587     4.33001    -0.00287
  largest force 6.1 meV/Å
point 6
DAV:  14    -0.313769423608E+03   -0.12205E-08   -0.45308E-09  1248   0.535E-04
   1 F= -.31376942E+03 E0= -.31376942E+03  d E =-.196298E-29
  in kB      -1.94151    -2.02146    -2.38360     0.07979     4.31758    -0.00544
  largest force 2.9 meV/Å
point 7
DAV:  14    -0.313769423607E+03   -0.35106E-09   -0.16357E-10  1200   0.869E-05
   1 F= -.31376942E+03 E0= -.31376942E+03  d E =-.140902E-27
  in kB      -1.94151    -2.02134    -2.38345     0.07980     4.31761    -0.00545
  largest force 3.1 meV/Å
```

The last point's cell, positions and forces are:

```
  volume of cell :      609.54
      direct lattice vectors                 reciprocal lattice vectors
     7.284133700  0.000782700  0.000042000     0.137287858 -0.028440332 -0.020308974
     1.830826000  8.886495100 -0.068181400    -0.000011925  0.112338398 -0.025332595
     1.829813300  2.120050000  9.400584400    -0.000000700  0.000814905  0.106192722

 POSITION                                       TOTAL-FORCE (eV/Angst)
 -----------------------------------------------------------------------------------
      6.90392      6.67589      4.64193         0.000180     -0.000126      0.000086
      8.97495      7.63535      3.70802        -0.000055     -0.000168      0.000120
      7.15043      2.23122      2.28665        -0.000008      0.000108      0.000223
      7.19838      8.12990      6.97907        -0.000051     -0.000033      0.000375
      5.33127      9.26024      5.53214         0.000084      0.000195     -0.000008
      7.08978      4.56019      3.04970         0.000003      0.000192      0.000046
      5.33973      4.78749      5.29326         0.000034     -0.000015      0.000105
      3.47489      2.84683      5.73162         0.000098     -0.000354      0.000732
      7.26083      5.66165      6.60831        -0.000020     -0.000065      0.000309
      1.66711      1.82998      4.20008        -0.000206     -0.000012      0.000162
      7.20119      3.09871      6.16274        -0.000080      0.000045      0.000131
      1.69944      5.97242      1.52375         0.000012     -0.000045      0.000005
      1.72437      1.86971      0.47763         0.000042     -0.000049     -0.000058
      3.03646      9.07265      2.20712         0.000026      0.000185     -0.000015
      3.41447      5.59626      6.60396         0.000013      0.000072      0.000312
      3.76288      6.65214      4.65146         0.000017      0.000076      0.000154
      3.51727      2.15992      2.29859         0.000081     -0.000044      0.000312
      3.48454      8.12194      6.99005         0.000080     -0.000016      0.000286
      8.98844      9.42713      5.50765        -0.000034      0.000198      0.000234
      3.57569      4.52133      3.04041         0.000015      0.000241     -0.000015
      8.97814      5.02161      4.78725        -0.000055      0.000036      0.000167
      5.35132      1.81635      4.22381         0.000162     -0.000105      0.000004
      9.06278      3.56388      7.86737         0.000035      0.000044      0.000156
      5.33350      8.37548      2.72210         0.000045     -0.000193     -0.000059
      5.26368      3.53542      7.90482         0.000153      0.000102      0.000070
      5.33036      5.93418      1.53997         0.000063      0.000074     -0.000007
      5.29463      1.84443      0.36581         0.000030      0.000007      0.000019
      7.62172      9.09470      2.19906        -0.000074      0.000099      0.000158
      8.97490      9.69433      3.56305         0.000141     -0.000157      0.000347
      7.13466      4.64875      4.95232         0.000054      0.000053      0.000053
      7.19123      8.08127      8.91935        -0.000174      0.000142      0.000272
      7.14480      4.48552      7.98705         0.000055      0.000253      0.000073
      3.51387      1.15575      3.89551        -0.000416     -0.000118      0.000397
      3.54074      4.61875      4.95420         0.000119     -0.000256      0.000256
      3.49978      8.09267      8.93190         0.000256      0.000021      0.000079
      3.51626      4.67735      8.16195         0.000023     -0.000034      0.000120
      5.35278      9.86648      8.79262        -0.000526      0.001337     -0.000209
      8.99294      6.29270      9.16136         0.000022      0.000713     -0.000359
      8.97954      9.89627      8.80822         0.000622     -0.001097      0.000679
      5.34226      6.30322      9.08601        -0.000126     -0.000933      0.000273
      7.16033      0.68674      0.59874        -0.000459      0.000104      0.000963
      1.67011      3.57098      2.00969         0.000300      0.000290     -0.000247
      5.34053      6.99849      6.22057        -0.000367     -0.000021     -0.000823
      7.17143      6.93259      2.46570        -0.000422     -0.000427     -0.000200
      1.68154      1.59250      6.56399         0.001707      0.001291      0.000795
      3.49811      0.58650      0.72510         0.000320      0.000473     -0.001880
      5.34939      3.54659      1.91059        -0.000469      0.001269     -0.001353
      8.98133      7.10620      5.92464         0.000006     -0.001265     -0.002797
      3.50019      6.92723      2.47458        -0.000415     -0.001350     -0.001693
      5.34462      1.62223      6.56580        -0.000845     -0.000739      0.001256
 -----------------------------------------------------------------------------------
    total drift:                                0.000691     -0.000712     -0.007140
```

Strain 5 is ε₅ = 1.5%.

```
point 1
DAV:  11    -0.313762320344E+03    0.89333E-06   -0.15436E-06  1728   0.855E-03
   1 F= -.31376232E+03 E0= -.31376232E+03  d E =-.117381E-34
  in kB      -1.94481    -2.38699    -2.17011    -0.05060     0.00601    -6.83712
  largest force 77.6 meV/Å
point 2
DAV:   8    -0.313766170012E+03   -0.12171E-06   -0.17935E-06  1936   0.895E-03
   1 F= -.31376617E+03 E0= -.31376617E+03  d E =-.186481E-33
  in kB      -2.02676    -2.38887    -2.16604    -0.36327     0.03327    -5.35535
  largest force 7.8 meV/Å
point 3
DAV:   6    -0.313766271084E+03    0.87947E-06   -0.17013E-06  1944   0.742E-03
   1 F= -.31376627E+03 E0= -.31376627E+03  d E =-.209149E-31
  in kB      -2.00789    -2.40246    -2.21866    -0.31150     0.02726    -5.47854
  largest force 2.4 meV/Å
point 4
DAV:   5    -0.313766270719E+03   -0.27982E-07   -0.19196E-07  1392   0.270E-03
   1 F= -.31376627E+03 E0= -.31376627E+03  d E =-.511627E-30
  in kB      -2.00732    -2.40493    -2.21711    -0.31088     0.02806    -5.47799
  largest force 3.1 meV/Å
```

The last point's cell, positions and forces are:

```
  volume of cell :      609.54
      direct lattice vectors                 reciprocal lattice vectors
     7.284134100  0.000783100  0.054678900     0.137446306 -0.028288015 -0.021126518
     1.830814500  8.886483600  0.012198400     0.000184398  0.112528392 -0.026176516
     1.900440900  2.190677600  9.430738100    -0.000797145  0.000018460  0.106192588

 POSITION                                       TOTAL-FORCE (eV/Angst)
 -----------------------------------------------------------------------------------
      6.94633      6.71446      4.74424         0.000269     -0.000661      0.000116
      9.00469      7.65526      3.82809         0.000855      0.000155      0.000189
      7.17118      2.23450      2.34802        -0.000020     -0.000039     -0.000204
      7.25324      8.19337      7.09282         0.000146     -0.000082     -0.000225
      5.38429      9.31147      5.63714         0.000257     -0.000001      0.000224
      7.12360      4.56852      3.15079         0.000361     -0.000152     -0.000113
      5.38287      4.82924      5.38463         0.000659     -0.000050      0.000188
      3.51569      2.91355      5.83180         0.000292     -0.000889      0.001131
      7.30633      5.71488      6.70597         0.000073     -0.000267      0.000234
      1.72435      1.87697      4.20409        -0.000136     -0.000912      0.000139
      7.25440      3.13715      6.22606        -0.000258     -0.000168      0.000250
      1.70168      5.96944      1.58152        -0.000130      0.000045      0.000106
      1.71313      1.86799      0.49774         0.000285     -0.000122      0.000131
      3.07021      9.09087      2.27917         0.000020     -0.000576     -0.000457
      3.47356      5.66411      6.67006         0.000205     -0.000071     -0.000219
      3.81536      6.69204      4.71643        -0.000298      0.000090      0.000077
      3.53635      2.15981      2.31488        -0.000215      0.000055     -0.000281
      3.53706      8.18695      7.07398        -0.000032      0.000044     -0.000006
      9.02808      9.47596      5.63030        -0.000886     -0.000317      0.000297
      3.59453      4.52133      3.11420        -0.000108      0.000002     -0.000250
      9.02519      5.08118      4.91676        -0.000142     -0.000158     -0.000307
      5.37058      1.89086      4.25110         0.000634      0.000099     -0.000325
      9.10583      3.63668      7.96216        -0.000033     -0.000045     -0.000100
      5.34430      8.37491      2.82057         0.000191     -0.000198     -0.000089
      5.33401      3.60816      7.97381        -0.000006     -0.000074     -0.000243
      5.33773      5.93073      1.62714         0.000085     -0.000075      0.000133
      5.28794      1.83891      0.43843         0.000172     -0.000110      0.000061
      7.63692      9.10461      2.35565         0.000270      0.000135     -0.000749
      9.00969      9.71030      3.69591         0.001500      0.000465      0.000328
      7.18146      4.69156      5.05163        -0.000163      0.000086      0.000227
      7.25498      8.14806      9.03354        -0.000068     -0.000015      0.000221
      7.20783      4.56334      8.09831         0.000055      0.000013     -0.000082
      3.56023      1.15775      3.90479         0.000372      0.000692      0.000219
      3.58439      4.66054      5.02585         0.000139     -0.000164      0.000224
      3.56191      8.15970      9.01899         0.000266     -0.000036      0.000010
      3.57914      4.74549      8.22101        -0.000283     -0.000017      0.000319
      5.41201      9.93519      8.90553        -0.000502      0.001659     -0.002269
      9.05789      6.36019      9.27350         0.000609      0.000455      0.000338
      9.04099      9.96771      8.96054        -0.002059      0.000356      0.001165
      5.40698      6.37006      9.17831        -0.001781     -0.000199      0.000621
      7.15443      0.68633      0.65733        -0.001349      0.000272      0.000321
      1.69034      3.56215      2.05016         0.000992      0.001020     -0.002711
      5.38959      7.04916      6.30816         0.000840     -0.000508      0.000418
      7.17815      6.93984      2.56950        -0.000466      0.001940      0.000449
      1.72643      1.65473      6.58441        -0.000003     -0.000560     -0.001083
      3.47629      0.58667      0.74887        -0.001526      0.000298     -0.000127
      5.36633      3.54006      1.99689         0.001344     -0.001312      0.001771
      9.03138      7.15149      6.04881         0.000174     -0.000593      0.000445
      3.50363      6.92811      2.54030        -0.000167     -0.000584     -0.000018
      5.38848      1.69622      6.61056        -0.000431      0.001076     -0.000495
 -----------------------------------------------------------------------------------
    total drift:                               -0.000992      0.000682     -0.004310
```

Strain 5 reversed is ε₅ = −1.5%.

```
point 1
DAV:  10    -0.313762301811E+03    0.21180E-05   -0.30537E-06  2008   0.937E-03
   1 F= -.31376230E+03 E0= -.31376230E+03  d E =-.395909E-35
  in kB      -1.96046    -2.38158    -2.21514     0.05758    -0.00353     6.82534
  largest force 76.6 meV/Å
point 2
DAV:   8    -0.313766060018E+03   -0.83102E-07   -0.24509E-06  1952   0.101E-02
   1 F= -.31376606E+03 E0= -.31376606E+03  d E =-.265816E-24
  in kB      -1.95800    -2.40242    -2.22133     0.37084     0.01542     5.37821
  largest force 7.9 meV/Å
point 3
DAV:   5    -0.313766148608E+03   -0.20530E-05   -0.20300E-05  3024   0.161E-02
   1 F= -.31376615E+03 E0= -.31376615E+03  d E =-.168111E-23
  in kB      -1.96644    -2.37970    -2.25528     0.32587    -0.01366     5.49065
  largest force 6.6 meV/Å
point 4
DAV:   6    -0.313766080979E+03    0.74243E-06   -0.20991E-06  1744   0.114E-02
   1 F= -.31376608E+03 E0= -.31376608E+03  d E =-.622158E-23
  in kB      -2.00375    -2.39433    -2.28754     0.29051    -0.00512     5.55575
  largest force 9.5 meV/Å
point 5
DAV:  14    -0.313766141767E+03   -0.26466E-08   -0.14797E-08  1344   0.912E-04
   1 F= -.31376614E+03 E0= -.31376614E+03  d E =-.149368E-22
  in kB      -1.98932    -2.39751    -2.27427     0.32167    -0.00684     5.50543
  largest force 4.5 meV/Å
point 6
DAV:  14    -0.313766154908E+03   -0.15280E-09   -0.78216E-09  1224   0.664E-04
   1 F= -.31376615E+03 E0= -.31376615E+03  d E =-.183118E-22
  in kB      -1.98269    -2.40002    -2.25406     0.33546    -0.00354     5.47235
  largest force 1.7 meV/Å
point 7
DAV:  14    -0.313766154910E+03   -0.43474E-09   -0.11107E-10  1152   0.736E-05
   1 F= -.31376615E+03 E0= -.31376615E+03  d E =-.238224E-22
  in kB      -1.98269    -2.40006    -2.25409     0.33547    -0.00351     5.47235
  largest force 1.7 meV/Å
```

The last point's cell, positions and forces are:

```
  volume of cell :      609.54
      direct lattice vectors                 reciprocal lattice vectors
     7.284133300  0.000783100 -0.054583100     0.137144856 -0.028288015 -0.019067085
     1.830837500  8.886483600 -0.015264000    -0.000208251  0.112528392 -0.026176695
     1.759185700  2.190677600  9.403290900     0.000795744  0.000018460  0.106192578

 POSITION                                       TOTAL-FORCE (eV/Angst)
 -----------------------------------------------------------------------------------
      6.85442      6.71575      4.62772        -0.000002      0.000160     -0.000094
      8.94482      7.65435      3.69193        -0.000193      0.000007     -0.000098
      7.13153      2.23354      2.24109         0.000075     -0.000059     -0.000010
      7.14182      8.19495      6.98365         0.000019     -0.000032     -0.000023
      5.27907      9.31287      5.55730        -0.000085     -0.000018      0.000039
      7.06749      4.56356      3.04071        -0.000234     -0.000039      0.000035
      5.29472      4.83842      5.30224         0.000009     -0.000132      0.000156
      3.43167      2.91700      5.79305        -0.000149      0.000635     -0.000916
      7.20493      5.71792      6.59317        -0.000032     -0.000021      0.000029
      1.65181      1.90624      4.17855         0.000300      0.000054     -0.000089
      7.15159      3.13674      6.11473         0.000065      0.000017     -0.000020
      1.69707      5.96700      1.55622         0.000017      0.000105      0.000042
      1.73056      1.85971      0.48084        -0.000130      0.000084      0.000070
      3.02466      9.08650      2.28475        -0.000003     -0.000024     -0.000112
      3.36632      5.66076      6.62157         0.000038     -0.000003     -0.000035
      3.71837      6.69420      4.67293        -0.000049     -0.000198     -0.000083
      3.49565      2.16047      2.26227         0.000005      0.000026      0.000090
      3.43333      8.18567      7.02247         0.000078     -0.000068      0.000064
      8.94925      9.47491      5.49376        -0.000011     -0.000012      0.000060
      3.54584      4.52525      3.06501         0.000244     -0.000133      0.000126
      8.93300      5.07810      4.78050         0.000085     -0.000113      0.000026
      5.29233      1.86558      4.17299        -0.000112     -0.000091     -0.000010
      8.99126      3.63737      7.82930         0.000067     -0.000053      0.000038
      5.32373      8.37407      2.73838        -0.000219      0.000076      0.000050
      5.21967      3.60562      7.89211        -0.000001     -0.000055      0.000030
      5.32156      5.93066      1.54708        -0.000069     -0.000044     -0.000079
      5.30540      1.84586      0.34849        -0.000037     -0.000018     -0.000154
      7.59055      9.11120      2.19328         0.000031     -0.000060     -0.000005
      8.94018      9.71037      3.56153        -0.000099      0.000016      0.000068
      7.08914      4.69195      4.93975         0.000071     -0.000021     -0.000070
      7.12370      8.14952      8.92791         0.000088     -0.000032     -0.000104
      7.08471      4.56792      7.98402        -0.000005     -0.000004      0.000033
      3.46641      1.15472      3.85012         0.000146      0.000267     -0.000116
      3.49400      4.65987      4.97798         0.000087      0.000030      0.000129
      3.43929      8.15620      8.96436        -0.000245      0.000007     -0.000034
      3.45204      4.73982      8.17320         0.000037     -0.000017     -0.000235
      5.29056      9.94031      8.83899         0.000599     -0.000896      0.001302
      8.92478      6.35931      9.14226        -0.000244     -0.000083     -0.000222
      8.92078      9.96157      8.81421         0.000295      0.000518     -0.001037
      5.27704      6.36883      9.09335         0.000460      0.000503      0.000074
      7.16404      0.68702      0.55175         0.000119     -0.000048     -0.000006
      1.65370      3.56031      2.03192        -0.000400     -0.000830      0.001119
      5.29058      7.04816      6.22621        -0.000196     -0.000267      0.000294
      7.16765      6.93275      2.45058        -0.000300     -0.000214     -0.000344
      1.63917      1.66041      6.56005         0.000004     -0.000069      0.000568
      3.52129      0.58759      0.69361         0.000626      0.000271      0.000010
      5.33010      3.54134      1.91148        -0.000577      0.000634     -0.000547
      8.93177      7.15211      5.91290         0.000021      0.000094      0.000057
      3.49249      6.93479      2.49773        -0.000015      0.000156     -0.000129
      5.29928      1.68940      6.53172        -0.000184     -0.000008      0.000063
 -----------------------------------------------------------------------------------
    total drift:                                0.000065     -0.000741     -0.004508
```

Strain 6 is ε₆ = 1.5%.

```
point 1
DAV:  11    -0.313761054489E+03    0.87657E-06   -0.15077E-06  1728   0.831E-03
   1 F= -.31376105E+03 E0= -.31376105E+03  d E =-.412959E-14
  in kB      -1.82857    -2.24330    -2.25202    -7.31324    -0.01434    -0.05744
  largest force 47.8 meV/Å
point 2
DAV:   8    -0.313764243363E+03   -0.23812E-05   -0.22277E-05  3016   0.124E-02
   1 F= -.31376424E+03 E0= -.31376424E+03  d E =-.144985E-37
  in kB      -1.55858    -2.20754    -2.33310    -6.07852    -0.13040    -0.36323
  largest force 9.4 meV/Å
point 3
DAV:   6    -0.313764331835E+03    0.45669E-06   -0.19228E-06  1808   0.809E-03
   1 F= -.31376433E+03 E0= -.31376433E+03  d E =-.111801E-30
  in kB      -1.67136    -2.29255    -2.29976    -6.13359    -0.10057    -0.31239
  largest force 8.2 meV/Å
point 4
DAV:   5    -0.313764366532E+03   -0.91857E-06   -0.12625E-05  2504   0.136E-02
   1 F= -.31376437E+03 E0= -.31376437E+03  d E =-.375731E-31
  in kB      -1.63559    -2.23252    -2.30968    -6.15768    -0.14608    -0.31180
  largest force 6.1 meV/Å
point 5
DAV:  14    -0.313764358931E+03   -0.19900E-08   -0.65370E-09  1344   0.605E-04
   1 F= -.31376436E+03 E0= -.31376436E+03  d E =-.255437E-23
  in kB      -1.63383    -2.22273    -2.33119    -6.14186    -0.16670    -0.33075
  largest force 6.3 meV/Å
point 6
DAV:  14    -0.313764371753E+03   -0.32924E-09   -0.38206E-09  1224   0.465E-04
   1 F= -.31376437E+03 E0= -.31376437E+03  d E =-.538941E-21
  in kB      -1.64044    -2.24849    -2.31686    -6.13342    -0.14055    -0.33113
  largest force 2.7 meV/Å
point 7
DAV:  14    -0.313764371752E+03   -0.23101E-09   -0.11157E-10  1176   0.737E-05
   1 F= -.31376437E+03 E0= -.31376437E+03  d E =-.174297E-20
  in kB      -1.64036    -2.24853    -2.31673    -6.13342    -0.14049    -0.33113
  largest force 2.7 meV/Å
```

The last point's cell, positions and forces are:

```
  volume of cell :      609.54
      direct lattice vectors                 reciprocal lattice vectors
     7.284139600  0.055414100  0.000047900     0.137507753 -0.029319323 -0.020095672
     1.897474600  8.900214800 -0.001532800    -0.000855937  0.112534812 -0.026175133
     1.846243400  2.204401200  9.417014500    -0.000000839  0.000018466  0.106186609

 POSITION                                       TOTAL-FORCE (eV/Angst)
 -----------------------------------------------------------------------------------
      6.94299      6.76335      4.68281        -0.000354     -0.000606      0.000013
      9.01083      7.72411      3.76191         0.000026      0.000264      0.000102
      7.16233      2.28789      2.29426        -0.000025     -0.000025     -0.000050
      7.25948      8.24826      7.03574        -0.000022      0.000053     -0.000072
      5.40640      9.35075      5.59818         0.000044     -0.000013      0.000111
      7.12945      4.61874      3.09485        -0.000116     -0.000037      0.000041
      5.38464      4.87104      5.34734         0.000016      0.000148      0.000150
      3.50009      2.93516      5.80188        -0.000129      0.000804     -0.001597
      7.30492      5.77028      6.65143        -0.000145     -0.000199      0.000003
      1.70141      1.91911      4.18584         0.000364     -0.000351      0.000241
      7.22546      3.19899      6.18611         0.000173      0.000004      0.000059
      1.75167      5.98358      1.57189         0.000092     -0.000046     -0.000072
      1.73473      1.87469      0.49815         0.000021      0.000016      0.000132
      3.09204      9.10278      2.29364         0.000058      0.000081     -0.000659
      3.46291      5.68475      6.64630         0.000060      0.000036      0.000046
      3.81018      6.72274      4.69872         0.000517      0.000728      0.000186
      3.54101      2.18970      2.29064        -0.000019      0.000041      0.000144
      3.54947      8.21247      7.05027        -0.000015     -0.000038     -0.000011
      9.07618      9.54444      5.56354        -0.000543     -0.000089     -0.000097
      3.61082      4.55309      3.08948         0.000410     -0.000153      0.000245
      9.02339      5.14673      4.84510        -0.000232     -0.000071      0.000026
      5.34957      1.90075      4.22185        -0.000247      0.000093     -0.000113
      9.07667      3.70641      7.89452         0.000136     -0.000123     -0.000014
      5.38819      8.41778      2.78362        -0.000343      0.000016      0.000097
      5.28868      3.64063      7.93308        -0.000063     -0.000041     -0.000134
      5.37647      5.97471      1.58508         0.000188      0.000017     -0.000063
      5.30788      1.88498      0.37910        -0.000018     -0.000098     -0.000259
      7.65901      9.17516      2.25764         0.000063     -0.000031      0.000300
      9.03083      9.77729      3.62819         0.000560      0.000421     -0.000141
      7.18222      4.74969      4.99259        -0.000073     -0.000223     -0.000108
      7.25320      8.20263      8.97853         0.000294      0.000114      0.000141
      7.16220      4.59241      8.01951        -0.000007      0.000103     -0.000148
      3.53000      1.18869      3.88182         0.000262     -0.001079     -0.000028
      3.58604      4.68451      5.00258        -0.000235      0.000391     -0.000101
      3.56768      8.18395      8.99435        -0.000349     -0.000068     -0.000098
      3.54644      4.77324      8.20426         0.000034     -0.000119     -0.000200
      5.42875      9.97905      8.87621        -0.000342     -0.001072     -0.000057
      9.04981      6.43513      9.21493         0.000175     -0.000251      0.000015
      9.05746     10.03366      8.88017         0.000255      0.000345      0.000045
      5.39583      6.40582      9.13034        -0.000161      0.000703     -0.000339
      7.16526      0.74286      0.60280        -0.000217      0.000368     -0.000079
      1.69707      3.57252      2.04768        -0.000035     -0.000409      0.000072
      5.39165      7.08836      6.26728        -0.000077     -0.000498      0.000067
      7.22339      6.99147      2.50962        -0.000080     -0.000770     -0.000158
      1.70049      1.66828      6.57150         0.000897      0.000631      0.001002
      3.51475      0.61356      0.72608         0.000681      0.000757     -0.001620
      5.37398      3.58660      1.94026        -0.000601      0.000004      0.000545
      9.03639      7.21846      5.98318         0.000449     -0.000603     -0.000219
      3.54811      6.95929      2.52086        -0.000404     -0.001423      0.001613
      5.35892      1.72737      6.57537        -0.000917      0.002296      0.001043
 -----------------------------------------------------------------------------------
    total drift:                               -0.000477     -0.001541     -0.004076
```

Strain 6 reversed is ε₆ = −1.5%.

```
point 1
DAV:  11    -0.313760801015E+03    0.92517E-06   -0.15502E-06  1728   0.826E-03
   1 F= -.31376080E+03 E0= -.31376080E+03  d E =-.115016E-31
  in kB      -1.85372    -2.26734    -2.24805     7.32592    -0.03251     0.04952
  largest force 48.2 meV/Å
point 2
DAV:   8    -0.313763839335E+03   -0.24580E-05   -0.20658E-05  2968   0.118E-02
   1 F= -.31376384E+03 E0= -.31376384E+03  d E =-.161611E-30
  in kB      -2.00323    -2.35160    -2.15461     6.16883     0.06636     0.37091
  largest force 9.5 meV/Å
point 3
DAV:   6    -0.313763901131E+03    0.51623E-06   -0.19371E-06  1808   0.692E-03
   1 F= -.31376390E+03 E0= -.31376390E+03  d E =-.516676E-27
  in kB      -1.97159    -2.25080    -2.17072     6.23330     0.01583     0.34605
  largest force 9.3 meV/Å
point 4
DAV:   5    -0.313763935158E+03   -0.89632E-06   -0.93455E-06  2328   0.122E-02
   1 F= -.31376394E+03 E0= -.31376394E+03  d E =-.253659E-25
  in kB      -1.99592    -2.29155    -2.16290     6.25379     0.05838     0.33058
  largest force 6.4 meV/Å
point 5
DAV:  14    -0.313763909447E+03    0.41473E-09   -0.17588E-08  1336   0.108E-03
   1 F= -.31376391E+03 E0= -.31376391E+03  d E =-.145604E-23
  in kB      -1.97793    -2.31965    -2.14177     6.24071     0.11301     0.33379
  largest force 7.2 meV/Å
point 6
DAV:  14    -0.313763938762E+03   -0.53296E-09   -0.60882E-09  1264   0.513E-04
   1 F= -.31376394E+03 E0= -.31376394E+03  d E =-.528701E-23
  in kB      -1.97581    -2.29730    -2.15214     6.22830     0.08183     0.34648
  largest force 3.4 meV/Å
point 7
DAV:  14    -0.313763943157E+03   -0.81345E-08   -0.97578E-09  1152   0.596E-04
   1 F= -.31376394E+03 E0= -.31376394E+03  d E =-.849587E-23
  in kB      -1.98065    -2.28899    -2.15027     6.23280     0.06785     0.34512
  largest force 0.6 meV/Å
point 8
DAV:  14    -0.313763943139E+03    0.17462E-09   -0.14207E-10  1152   0.791E-05
   1 F= -.31376394E+03 E0= -.31376394E+03  d E =-.107083E-22
  in kB      -1.98066    -2.28874    -2.15025     6.23279     0.06779     0.34514
  largest force 0.5 meV/Å
```

The last point's cell, positions and forces are:

```
  volume of cell :      609.54
      direct lattice vectors                 reciprocal lattice vectors
     7.284127800 -0.053847900  0.000047900     0.137083410 -0.027259890 -0.020095671
     1.764177400  8.872752400 -0.001532800     0.000832084  0.112534633 -0.026175133
     1.813383200  2.176954000  9.417014500    -0.000000562  0.000018456  0.106186609

 POSITION                                       TOTAL-FORCE (eV/Angst)
 -----------------------------------------------------------------------------------
      6.85935      6.66724      4.69030        -0.000004     -0.000042     -0.000020
      8.93957      7.58419      3.75746        -0.000021     -0.000048     -0.000050
      7.14055      2.18050      2.29625         0.000027      0.000015     -0.000038
      7.13621      8.13925      7.04079        -0.000008     -0.000004     -0.000053
      5.25708      9.27335      5.59701         0.000087     -0.000018     -0.000079
      7.06158      4.51507      3.09607         0.000095      0.000041     -0.000034
      5.29380      4.79727      5.33873        -0.000050      0.000030     -0.000023
      3.44758      2.89473      5.82316         0.000068     -0.000316      0.000433
      7.20697      5.65998      6.64908        -0.000110      0.000038     -0.000081
      1.67500      1.86433      4.19828        -0.000077     -0.000110      0.000030
      7.17948      3.07415      6.15545        -0.000003      0.000018      0.000029
      1.64815      5.95531      1.56572         0.000101     -0.000038     -0.000012
      1.70916      1.85318      0.48077        -0.000041     -0.000040      0.000089
      3.00324      9.07441      2.26861         0.000026     -0.000074     -0.000086
      3.37712      5.63884      6.64513         0.000014      0.000017     -0.000028
      3.72341      6.66315      4.69152         0.000034      0.000017      0.000009
      3.49046      2.13242      2.28701        -0.000042     -0.000045     -0.000127
      3.42069      8.16018      7.04600        -0.000033      0.000000      0.000017
      8.90066      9.40524      5.55977        -0.000086      0.000073      0.000118
      3.53056      4.49487      3.08926        -0.000002      0.000061     -0.000084
      8.93542      5.01083      4.85155        -0.000142      0.000004     -0.000018
      5.31199      1.85682      4.20298         0.000151      0.000064     -0.000067
      9.01942      3.56801      7.89682        -0.000038      0.000038     -0.000025
      5.28069      8.33304      2.77768        -0.000124     -0.000034     -0.000041
      5.26395      3.57145      7.93298         0.000067      0.000108     -0.000005
      5.28265      5.88862      1.58898         0.000047     -0.000006      0.000009
      5.28450      1.79995      0.40718        -0.000058      0.000011     -0.000010
      7.56974      9.04003      2.29012         0.000038      0.000032      0.000047
      8.92014      9.64227      3.62914        -0.000025      0.000045     -0.000057
      7.08899      4.63311      4.99802         0.000041     -0.000032     -0.000007
      7.12540      8.09468      8.98262         0.000106      0.000018      0.000059
      7.12408      4.53018      8.05863         0.000079      0.000014      0.000001
      3.49652      1.12738      3.87531         0.000269      0.000021      0.000069
      3.49314      4.63501      5.00087        -0.000045     -0.000116      0.000008
      3.43389      8.13287      8.98886        -0.000147     -0.000062     -0.000045
      3.48318      4.71145      8.18979         0.000017     -0.000012      0.000069
      5.27390      9.89780      8.86603        -0.000079     -0.000360      0.000315
      8.93486      6.28693      9.20397         0.000125     -0.000446     -0.000170
      8.90369      9.89749      8.89241        -0.000014      0.000296     -0.000113
      5.28795      6.33281      9.14103        -0.000129      0.000204     -0.000052
      7.15285      0.63180      0.60634         0.000179      0.000378     -0.000017
      1.64751      3.55221      2.03244        -0.000051      0.000146     -0.000102
      5.28911      7.00843      6.26656         0.000038      0.000133      0.000160
      7.12332      6.88179      2.51122         0.000081      0.000412      0.000272
      1.66448      1.64557      6.57394        -0.000219     -0.000439     -0.000162
      3.48211      0.56134      0.71874        -0.000156     -0.000115      0.000464
      5.32243      3.49632      1.96590         0.000099      0.000097     -0.000158
      8.92700      7.08385      5.97850        -0.000152      0.000022      0.000147
      3.44813      6.90450      2.51801         0.000015      0.000336     -0.000368
      5.32806      1.65497      6.56810         0.000052     -0.000331     -0.000211
 -----------------------------------------------------------------------------------
    total drift:                                0.000336     -0.002267     -0.003658
```

### From the stresses to their changes

With a finite basis, VASP's normal stresses carry an offset, which its energies don't, and which falls as one over the volume. It can be read from any strain that changes the volume, provided that both its cells settled and stayed in the same state. Between the two signs, Simpson's rule gives the work per volume as (σ₊ + 4σ₀ + σ₋)·ε/3, and the excess of that over the rise in energy per volume, divided by the change in relative volume, is the offset.

| strain | work (MPa) | rise in energy (MPa) | change in relative volume | offset (GPa) |
| --- | --- | --- | --- | --- |
| 1 | 3.90 | -0.58 | 0.020 | 0.224 |
| 2 | 4.74 | 0.04 | 0.020 | 0.235 |
| 3 | 4.33 | -0.31 | 0.020 | 0.232 |

Their median, 0.232 GPa, times the unstrained volume over the cell's own, is taken off every normal stress from here on. The values span 0.011 GPa. That leaves the unstrained cell with a stress of -0.024 0.013 0.000 0.003 0.000 -0.001 GPa.

Strain 1. Less the offset, the relaxed stress is 1.062 0.309 0.319 0.009 0.001 -0.015 GPa, and the opposite strain's -1.186 -0.305 -0.338 -0.004 -0.001 0.009. Half their difference is 1.124 0.307 0.329 0.006 0.001 -0.012 GPa. From the first points, with the atoms clamped, it is 1.297 0.304 0.280 0.006 -0.001 -0.001 GPa. The atoms relaxed away from where the strain put them. Taking half the difference between the two signs, the root mean square and the largest shift of each element are, in mÅ: H 12.4 and 34.2; Mg 12.9 and 27.8; S 4.1 and 5.4; Ca 6.9 and 12.7.

Strain 2. Less the offset, the relaxed stress is 0.274 0.864 0.210 0.019 -0.001 -0.001 GPa, and the opposite strain's -0.345 -0.885 -0.226 -0.016 -0.001 0.000. Half their difference is 0.309 0.874 0.218 0.017 0.000 0.000 GPa. From the first points, with the atoms clamped, it is 0.304 1.043 0.266 -0.001 0.000 -0.001 GPa. The atoms relaxed away from where the strain put them. Taking half the difference between the two signs, the root mean square and the largest shift of each element are, in mÅ: H 8.1 and 20.1; Mg 8.0 and 16.3; S 8.3 and 9.3; Ca 5.1 and 7.2.

Strain 3. Less the offset, the relaxed stress is 0.306 0.222 0.880 -0.015 -0.003 0.008 GPa, and the opposite strain's -0.360 -0.212 -0.971 0.018 0.001 -0.005. Half their difference is 0.333 0.217 0.925 -0.017 -0.002 0.007 GPa. From the first points, with the atoms clamped, it is 0.280 0.265 1.195 -0.035 -0.002 0.000 GPa. The atoms relaxed away from where the strain put them. Taking half the difference between the two signs, the root mean square and the largest shift of each element are, in mÅ: H 11.1 and 24.7; Mg 12.3 and 26.8; S 10.1 and 13.1; Ca 9.6 and 15.0.

Strain 4. Less the offset, the relaxed stress is -0.021 0.017 -0.042 0.473 -0.003 0.014 GPa, and the opposite strain's -0.038 -0.030 0.007 -0.432 0.001 -0.008. Half their difference is 0.008 0.023 -0.024 0.452 -0.002 0.011 GPa. From the first points, with the atoms clamped, it is 0.010 -0.001 -0.053 0.671 0.000 -0.001 GPa. The atoms relaxed away from where the strain put them. Taking half the difference between the two signs, the root mean square and the largest shift of each element are, in mÅ: H 21.4 and 54.6; Mg 19.6 and 38.0; S 5.0 and 7.4; Ca 15.4 and 26.1.

Strain 5. Less the offset, the relaxed stress is -0.031 0.009 -0.010 -0.003 0.548 0.031 GPa, and the opposite strain's -0.033 0.008 -0.006 0.000 -0.547 -0.034. Half their difference is 0.001 0.000 -0.002 -0.002 0.548 0.032 GPa. From the first points, with the atoms clamped, it is -0.001 0.000 -0.002 0.000 0.683 0.005 GPa. The atoms relaxed away from where the strain put them. Taking half the difference between the two signs, the root mean square and the largest shift of each element are, in mÅ: H 10.7 and 26.4; Mg 8.7 and 17.9; S 7.1 and 9.4; Ca 12.1 and 27.9.

Strain 6. Less the offset, the relaxed stress is -0.068 -0.007 0.000 0.014 0.033 0.613 GPa, and the opposite strain's -0.034 -0.003 -0.017 -0.007 -0.035 -0.623. Half their difference is -0.017 -0.002 0.008 0.010 0.034 0.618 GPa. From the first points, with the atoms clamped, it is -0.001 -0.001 0.000 -0.001 0.005 0.732 GPa. The atoms relaxed away from where the strain put them. Taking half the difference between the two signs, the root mean square and the largest shift of each element are, in mÅ: H 13.3 and 30.6; Mg 15.6 and 33.4; S 9.0 and 13.0; Ca 7.2 and 13.8.

### Checks

The energies give a second estimate of each strain's stiffness, ε·Cε/|ε|², which owes nothing to the stresses. It can be much noisier, since the number of plane waves changes in steps with the cell, and so is only a check against gross errors. The sag is the work done on a cell, by the trapezoid rule, less its rise in energy, as a mean over the two signs. It is near zero if the response is linear, and large if the atoms or electrons fell into another state.

| strain | stiffness from the stresses (GPa) | from the energies (GPa) | mean sag (meV/atom) | largest shift of an atom (mÅ) | largest stress that the fit misses (GPa) |
| --- | --- | --- | --- | --- | --- |
| 1 | 112.4 | 112.0 | 0.001 | 35.9 | 0.002 |
| 2 | 87.4 | 87.4 | 0.000 | 20.9 | 0.001 |
| 3 | 92.5 | 92.6 | 0.000 | 33.1 | 0.002 |
| 4 | 30.2 | 30.0 | 0.002 | 64.1 | 0.001 |
| 5 | 36.5 | 36.5 | 0.000 | 28.1 | 0.001 |
| 6 | 41.2 | 41.3 | -0.001 | 40.2 | 0.001 |

To test the k-mesh, strain 1's relaxed cells were calculated again on a 4×3×3 mesh, without relaxing further. Less the offset, the stress came out, in GPa, as:

```
strain 1          1.0663 0.3137 0.3163 0.0088 0.0005 -0.0135
strain 1 reversed -1.1794 -0.2999 -0.3414 -0.0036 -0.0019 0.0102
```

Divided by the strain's smallest component, 1%, the change in half their difference moves a constant by at most 0.09 GPa.

To test the strain's size, strain 6 was repeated at half of it.

For ε₆ = 0.75%, the points were:

```
point 1
DAV:  11    -0.313776605535E+03    0.83926E-06   -0.14770E-06  1728   0.814E-03
   1 F= -.31377661E+03 E0= -.31377661E+03  d E =-.225890E-30
  in kB      -1.99541    -2.38338    -2.29345    -3.65290    -0.01881    -0.03005
  largest force 24.1 meV/Å
point 2
DAV:   8    -0.313777411616E+03   -0.54190E-06   -0.50226E-06  2008   0.782E-03
   1 F= -.31377741E+03 E0= -.31377741E+03  d E =-.150494E-31
  in kB      -1.88761    -2.38027    -2.32143    -3.05177    -0.07883    -0.17816
  largest force 4.7 meV/Å
point 3
DAV:   5    -0.313777429591E+03   -0.72878E-06   -0.69893E-06  2184   0.107E-02
   1 F= -.31377743E+03 E0= -.31377743E+03  d E =-.624842E-30
  in kB      -1.92354    -2.40511    -2.32416    -3.08083    -0.07373    -0.14680
  largest force 5.0 meV/Å
point 4
DAV:   5    -0.313777382533E+03   -0.13822E-05   -0.85693E-06  2488   0.106E-02
   1 F= -.31377738E+03 E0= -.31377738E+03  d E =-.143384E-28
  in kB      -1.94076    -2.41203    -2.31853    -3.11745    -0.08681    -0.12533
  largest force 4.2 meV/Å
point 5
DAV:  14    -0.313777421046E+03   -0.47294E-09   -0.76613E-09  1320   0.680E-04
   1 F= -.31377742E+03 E0= -.31377742E+03  d E =-.272575E-25
  in kB      -1.92643    -2.40046    -2.32182    -3.10034    -0.09007    -0.14390
  largest force 3.8 meV/Å
point 6
DAV:  14    -0.313777279538E+03   -0.11458E-07   -0.33595E-08  1344   0.147E-03
   1 F= -.31377728E+03 E0= -.31377728E+03  d E =-.271693E-22
  in kB      -1.86293    -2.36659    -2.33801    -3.00831    -0.08969    -0.22668
  largest force 8.8 meV/Å
point 7
DAV:  14    -0.313777437625E+03   -0.26175E-08   -0.45378E-08  1344   0.169E-03
   1 F= -.31377744E+03 E0= -.31377744E+03  d E =-.302898E-21
  in kB      -1.91500    -2.39716    -2.32477    -3.07536    -0.08749    -0.16165
  largest force 1.2 meV/Å
point 8
DAV:  14    -0.313777437639E+03   -0.70577E-09   -0.31499E-10  1152   0.138E-04
   1 F= -.31377744E+03 E0= -.31377744E+03  d E =-.792172E-21
  in kB      -1.91493    -2.39706    -2.32467    -3.07540    -0.08749    -0.16160
  largest force 1.1 meV/Å
```

For ε₆ = −0.75%, the points were:

```
point 1
DAV:  10    -0.313776430659E+03    0.21329E-05   -0.31690E-06  2008   0.935E-03
   1 F= -.31377643E+03 E0= -.31377643E+03  d E =-.174388E-12
  in kB      -2.01227    -2.39848    -2.29228     3.66558    -0.02993     0.02409
  largest force 24.0 meV/Å
point 2
DAV:   6    -0.313777194592E+03    0.24452E-05   -0.55040E-06  2264   0.109E-02
   1 F= -.31377719E+03 E0= -.31377719E+03  d E =-.211536E-32
  in kB      -2.06217    -2.42693    -2.21852     3.08497     0.02491     0.18850
  largest force 10.1 meV/Å
point 3
DAV:   6    -0.313777108747E+03    0.15913E-05   -0.46945E-06  2136   0.135E-02
   1 F= -.31377711E+03 E0= -.31377711E+03  d E =-.110022E-31
  in kB      -2.07881    -2.40695    -2.21693     2.99967     0.05108     0.25693
  largest force 11.0 meV/Å
point 4
DAV:   5    -0.313777193918E+03   -0.14946E-05   -0.10691E-05  2688   0.964E-03
   1 F= -.31377719E+03 E0= -.31377719E+03  d E =-.102480E-29
  in kB      -2.09430    -2.42014    -2.23351     3.07756     0.03771     0.20719
  largest force 14.3 meV/Å
point 5
DAV:  14    -0.313767172951E+03   -0.76634E-08   -0.92026E-08  1536   0.226E-03
   1 F= -.31376717E+03 E0= -.31376717E+03  d E =-.161869E-25
  in kB      -1.91774    -2.13034    -2.28513     4.35241    -0.42235    -0.61334
  largest force 103.7 meV/Å
point 6
DAV:  14    -0.313777198837E+03   -0.14608E-07   -0.67721E-08  1536   0.202E-03
   1 F= -.31377720E+03 E0= -.31377720E+03  d E =-.114626E-23
  in kB      -2.08770    -2.40714    -2.23980     3.17265    -0.00246     0.13635
  largest force 5.2 meV/Å
point 7
DAV:  14    -0.313777217495E+03   -0.25648E-09   -0.46271E-09  1320   0.519E-04
   1 F= -.31377722E+03 E0= -.31377722E+03  d E =-.129650E-22
  in kB      -2.08899    -2.40691    -2.24402     3.14074     0.00651     0.15866
  largest force 1.8 meV/Å
point 8
DAV:  14    -0.313777217494E+03   -0.48931E-09   -0.10861E-10  1152   0.737E-05
   1 F= -.31377722E+03 E0= -.31377722E+03  d E =-.399058E-22
  in kB      -2.08899    -2.40690    -2.24399     3.14074     0.00654     0.15865
  largest force 2.0 meV/Å
```

Less the offset, the relaxed stress is -0.040 0.008 0.001 0.009 0.016 0.308 GPa, and the opposite strain's -0.023 0.009 -0.007 -0.001 -0.016 -0.314. Half their difference is -0.009 0.000 0.004 0.005 0.016 0.311 GPa. Doubled, that is -0.017 -0.001 0.008 0.009 0.032 0.622 GPa, against the whole strain's -0.017 -0.002 0.008 0.010 0.034 0.618. The difference has a part of 0.0001 GPa that is common to the three normal stresses, and at most 0.0033 GPa besides. The first is read as noise in the pressure, which any strain would have, and over a normal strain of 1% it is 0.01 GPa in a constant. The second holds noise as well as any curvature, and over the whole strain's smallest component, 1.5%, it is 0.22 GPa.

### The tensor

A least-squares fit of a tensor with the crystal's symmetry to all these stresses has 15 to spare. It leaves at most 0.22 GPa unexplained in a constant, and a standard deviation of 0.11 GPa. With the atoms relaxed it is, in GPa:

```
   112.4     30.8     33.1      0.6      0.1     -1.2
    30.8     87.4     21.7      1.6      0.0     -0.1
    33.1     21.7     92.5     -1.6     -0.1      0.6
     0.6      1.6     -1.6     30.2     -0.1      0.7
     0.1      0.0     -0.1     -0.1     36.5      2.2
    -1.2     -0.1      0.6      0.7      2.2     41.2
```

With the atoms clamped it is:

```
   129.7     30.4     28.0      0.6     -0.1     -0.1
    30.4    104.3     26.6     -0.1      0.0     -0.1
    28.0     26.6    119.5     -3.5     -0.2      0.0
     0.6     -0.1     -3.5     44.7      0.0     -0.1
    -0.1      0.0     -0.2      0.0     45.5      0.4
    -0.1     -0.1      0.0     -0.1      0.4     48.8
```

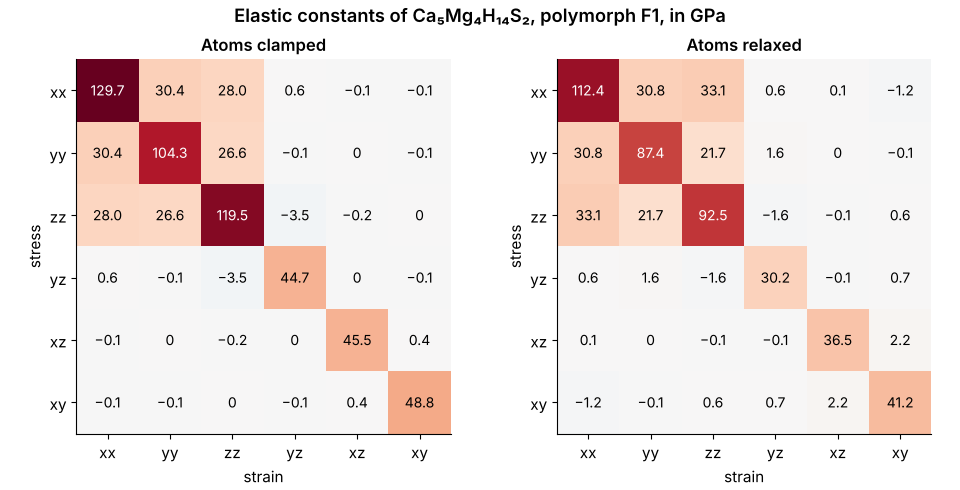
The elastic constants of polymorph F1 in GPa, with the atoms carried along by the strain (left) and after they relax (right). The atoms' own relaxation lowers the six diagonal constants by 13 to 33%.

The error bar of a constant is taken as the root of the summed squares of the fit's scatter, the change with the mesh and the change with the size of the strain, which is √(0.11² + 0.09² + 0.22²) = 0.26 GPa. A constant with an index of 1, 2 or 3 also has the noise in the pressure, which makes √(0.26² + 0.01²) = 0.26 GPa. It covers those alone, as far as the runs here test them. It leaves out the cutoff, the Fourier grids, the limit on forces, the stress left in the unstrained cell, the functional's error and the effect of temperature.

A crystal is mechanically stable if every strain costs energy, which needs all six eigenvalues to be positive in Kelvin's form, where each shear's row and column is multiplied by √2. They are 59.0, 66.5, 69.5, 71.4, 84.3 and 157.4 GPa. It is mechanically stable, since the tensor's least eigenvalue is 59.0 GPa, for a strain in the proportions ε₂ = −0.16, ε₃ = 0.19, ε₄ = 1, ε₆ = −0.08. This tests uniform strains only. The atoms relax within each strained cell's own size and symmetry, so an unstable vibration need not show.

### A polycrystal's moduli

The compliance is the tensor's inverse. In 1/TPa it is:

```
   10.63    -2.97    -3.11    -0.22    -0.06     0.34
   -2.97    13.00    -2.00    -0.75    -0.01    -0.01
   -3.11    -2.00    12.41     0.84     0.08    -0.29
   -0.22    -0.75     0.84    33.26     0.14    -0.60
   -0.06    -0.01     0.08     0.14    27.49    -1.48
    0.34    -0.01    -0.29    -0.60    -1.48    24.36
```

Voigt's bound gives every grain the same strain. With A = C₁₁ + C₂₂ + C₃₃ = 292.3, B = C₁₂ + C₁₃ + C₂₃ = 85.7 and D = C₄₄ + C₅₅ + C₆₆ = 107.9 GPa, the bulk modulus is (A + 2B)/9 = 51.5 GPa and the shear modulus (A − B + 3D)/15 = 35.4 GPa. Reuss's bound gives every grain the same stress. The same sums of the compliance are A′ = 36.04, B′ = -8.09 and D′ = 85.11 per TPa, so the bulk modulus is 1/(A′ + 2B′) = 50.3 GPa and the shear modulus 15/(4A′ − 4B′ + 3D′) = 34.7 GPa.

Hill's means of the two bounds are K = 50.9 GPa and G = 35.0 GPa. Young's modulus is then 9KG/(3K + G) = 85.5 GPa, and Poisson's ratio (3K − 2G)/(6K + 2G) = 0.220. The universal index of anisotropy comes from the ratios of the bounds, as 5 × 35.353/34.734 + 51.518/50.338 − 6 = 0.11, where an isotropic solid has 0.

Pugh's ratio K/G is 1.45. The larger it is, the more easily the crystal shears for its resistance to compression.

### How it depends on direction

Written with four indices, C_ijkl is the entry of Voigt's matrix, and S_ijkl is that of the compliance above, halved for each of its two pairs of indices that is a shear. Along a unit vector n, Young's modulus is 1/(S_ijkl n_i n_j n_k n_l), and the linear compressibility, by which a pressure shortens that direction, is S_ijkk n_i n_j. The shear modulus and Poisson's ratio also depend on a second direction at right angles, so the table has their ranges. The squares of the three sound speeds are the eigenvalues of C_ijkl n_j n_l over the density. The directions are those of the conventional cell.

| direction | Young's modulus (GPa) | linear compressibility (1/TPa) | shear modulus (GPa) | Poisson's ratio | sound speeds (km/s) |
| --- | --- | --- | --- | --- | --- |
| [1 0 0] | 94.0 | 4.55 | 35.6 to 42.1 | 0.27 to 0.30 | 4.17, 4.53, 7.41 |
| [0 1 0] | 78.7 | 7.89 | 30.2 to 39.4 | 0.17 to 0.21 | 3.84, 4.39, 6.63 |
| [0 0 1] | 78.3 | 7.21 | 32.2 to 37.1 | 0.17 to 0.26 | 3.97, 4.27, 6.69 |
| [1 1 0] | 93.9 | 6.26 | 32.7 to 34.0 | 0.16 to 0.25 | 4.01, 4.10, 7.20 |
| [1 −1 0] | 89.0 | 7.05 | 31.7 to 35.5 | 0.17 to 0.20 | 3.95, 4.14, 7.04 |
| [1 0 1] | 90.3 | 6.02 | 33.2 to 36.0 | 0.17 to 0.29 | 4.04, 4.22, 7.15 |
| [1 0 −1] | 84.8 | 6.63 | 31.6 to 36.3 | 0.17 to 0.26 | 3.93, 4.22, 6.95 |
| [0 1 1] | 77.1 | 7.48 | 33.3 to 38.5 | 0.19 to 0.23 | 4.04, 4.32, 6.66 |
| [0 1 −1] | 75.9 | 7.60 | 32.4 to 36.0 | 0.20 to 0.23 | 3.98, 4.20, 6.58 |
| [1 1 1] | 90.9 | 6.55 | 32.4 to 34.6 | 0.14 to 0.26 | 3.97, 4.12, 7.13 |
| [1 1 −1] | 82.2 | 6.74 | 33.0 to 35.3 | 0.18 to 0.27 | 4.02, 4.17, 6.87 |
| [1 −1 1] | 83.6 | 6.72 | 32.9 to 36.4 | 0.18 to 0.26 | 4.02, 4.23, 6.91 |
| [1 −1 −1] | 75.8 | 7.46 | 33.6 to 39.7 | 0.21 to 0.22 | 4.06, 4.39, 6.62 |

Over all directions, given as Cartesian unit vectors, Young's modulus runs from 72.0 GPa along (0.03, 0.85, -0.53) to 100.6 GPa along (0.85, -0.51, -0.14), and the linear compressibility runs from 4.55 per TPa along (1.00, -0.01, 0.00) to 8.03 per TPa along (0.01, 1.00, -0.08). The shear modulus runs from 29.5 to 42.2 GPa, and Poisson's ratio from 0.14 to 0.31.

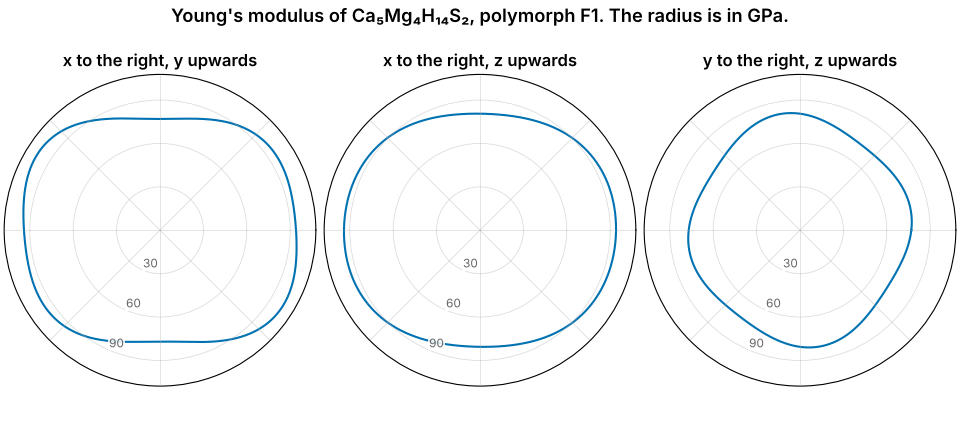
Young's modulus of polymorph F1 along each direction in the three Cartesian planes. An isotropic solid would give three equal circles. Over all directions, in these planes or not, it runs from 72.0 to 100.6 GPa.

### Sound and the Debye temperature

With the standard atomic masses, the cell's 751.68 u in 609.58 Å³ make a density ρ of 2.048 g/cm³. In a polycrystal the longitudinal speed is √((K + 4G/3)/ρ) = 6.906 km/s and the transverse √(G/ρ) = 4.137 km/s. With these as v_l and v_t, Debye's mean speed is v = [(2/v_t³ + 1/v_l³)/3]^(−1/3) = 4.577 km/s. Averaging the single crystal's own 1/v³ over directions gives 4.566 km/s instead. With 50 atoms in the cell, Debye's wave number is k_D = (6π² N/V)^(1/3) = 1.6935 per Å, and the Debye temperature is ħ k_D v/k_B = 592 K. It governs the lattice's heat capacity at low temperatures, and ignores the optical branches.

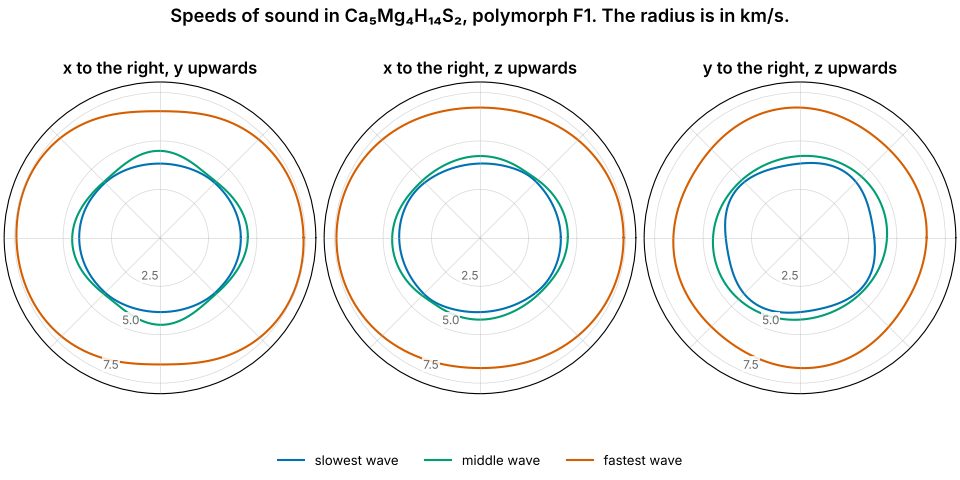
The phase speeds of the three sound waves of polymorph F1 along each direction in the three Cartesian planes. In these planes the slowest falls to 3.80 km/s, and the fastest reaches 7.45 km/s.

For error bars, the working above was repeated on 1,000 tensors. In each, every independent constant was shifted by a Gaussian draw with a standard deviation of 0.26 GPa. The noise in the pressure, 0.01 GPa, was drawn once for all the constants whose indices are both at most 3, and separately for each that has one such index. Half the range that holds the middle 68% of the results gives K = 50.9 ± 0.1 GPa, G = 35.0 ± 0.1 GPa, a Young's modulus of 85.5 ± 0.2 GPa, a Poisson's ratio of 0.220 ± 0.001, a longitudinal speed of 6.91 ± 0.01 km/s, a transverse speed of 4.14 ± 0.01 km/s and a Debye temperature of 592 ± 1 K. These leave out the uncertainty of Hill's mean itself, which the bounds put within ±0.6 GPa for K and ±0.3 GPa for G.

### Films

A film that is held to a substrate has an equal strain e in its plane and no stress on its faces. Its energy per volume is M e², where M is the plane's biaxial modulus, and its strain along the normal is proportional to e. The tensor gives these for the low-index planes:

| plane | biaxial modulus (GPa) | normal strain over e | energy at a misfit of 2% (meV/atom) |
| --- | --- | --- | --- |
| (1 0 0) | 96.4 | -0.54 | 2.9 |
| (0 1 0) | 116.9 | -0.64 | 3.6 |
| (0 0 1) | 114.3 | -0.59 | 3.5 |
| (1 1 0) | 102.7 | -0.55 | 3.1 |
| (1 0 1) | 100.8 | -0.55 | 3.1 |
| (1 0 −1) | 105.8 | -0.53 | 3.2 |
| (1 −1 0) | 114.0 | -0.46 | 3.5 |
| (0 1 1) | 113.2 | -0.65 | 3.4 |
| (0 1 −1) | 113.1 | -0.65 | 3.4 |
| (1 1 1) | 107.9 | -0.48 | 3.3 |
| (1 1 −1) | 107.2 | -0.57 | 3.3 |
| (1 −1 1) | 110.2 | -0.55 | 3.4 |
| (1 −1 −1) | 113.9 | -0.50 | 3.5 |

### How far to trust it

These are the constants of a perfect crystal at 0 K without vibrations. Warming usually softens a crystal, and pores soften a polycrystal much more. No error bar here covers the functional's own error. The cell has no centre of inversion, so a strain may polarise it. These constants are at zero electric field, and the sound speeds leave out the stiffening that such a polarisation would bring.

## Compression and biaxial strain of Ca5Mg4H14S2, polymorph F1

The elastic constants hold for small strains. These calculations go further, to see how the crystal stiffens under pressure, which of its bonds give way, and what it would cost to hold it to a substrate. They also follow its gap.

The values are for this polymorph's structure F1-1.

### The set-up

The settings and the unstrained structure are those of the elastic constants: VASP with plane waves up to 600 eV and r²SCAN+rVV10, in a cell of 50 atoms with a 3×2×2 k-mesh. There is no spin polarisation or spin–orbit coupling. Normal stresses first have the finite basis's offset taken off, which the strained cells put at 0.232 GPa, with tension positive, times the unstrained volume over the cell's own. The unstrained cell keeps a stress of -0.024 0.013 0.000 0.003 0.000 -0.001 GPa, with tension positive and in the order xx, yy, zz, yz, xz, xy. All pressures, stresses and energies here are counted from the unstrained cell's. A gap is the least over the k-mesh and the two k-points at which an earlier k-mesh had its band edges, so an edge that moved elsewhere, or to another k-point that was equivalent before the strain, would be missed. The k-points are in the calculated cell's reciprocal vectors. A relaxation starts from a guess in the open learned potential PET-OMat, as far as that stays near the start, and DFT takes it to forces under 10 meV/Å, or 20 after eight points. One that doesn't get there may end by repeating its best geometry. For each point the listings have VASP's last cycle, its energy in eV and its stress, and then the largest force. The stress is in kbar, in the order xx, yy, zz, xy, yz, zx, and is positive in compression, so a tenth of the mean of the first three is a pressure in GPa. The unstrained cell's last point was:

```
DAV:   5    -0.313781835158E+03   -0.21719E-07   -0.11913E-07  1320   0.220E-03
   1 F= -.31378184E+03 E0= -.31378184E+03  d E =-.631195E-21
  in kB      -2.07494    -2.44576    -2.31529     0.00588    -0.02624    -0.00152
```

The levels, in eV, are:

```
on the mesh  k = 0.0000 0.5000 0.0000  highest filled 2.6399  lowest empty 5.8203
on the mesh  k = 0.0000 0.0000 0.0000  highest filled 2.4180  lowest empty 5.7543
at an edge   k = 0.0000 0.3333 0.0000  highest filled 2.5979  lowest empty 5.7756
at an edge   k = 0.2500 0.0000 0.3333  highest filled 2.3827  lowest empty 5.7428
```

The gap is 5.7428 − 2.6399 = 3.1029 eV.

### Under pressure

At each pressure the cell and the atoms relax to the least enthalpy, E + PV. The cell keeps its atoms and whatever symmetry it has, so a transition that needs a larger or less symmetric one would not show. Space groups are those found within 0.01 Å.

At a target of 2.00 GPa the points were:

```
point 1
DAV:  10    -0.313643362607E+03    0.22239E-05   -0.22298E-06  1856   0.860E-03
   1 F= -.31364336E+03 E0= -.31364336E+03  d E =-.808879E-23
  in kB      18.13135    17.96386    17.28833     0.02979    -0.18904    -0.01078
  largest force 24.8 meV/Å
point 2
DAV:   7    -0.313648023684E+03    0.13927E-05   -0.20246E-06  1792   0.626E-03
   1 F= -.31364802E+03 E0= -.31364802E+03  d E =-.844006E-17
  in kB      17.79680    17.41316    17.60947     0.00229    -0.01061     0.00809
  largest force 8.0 meV/Å
```

The last point's cell, positions and forces are:

```
  volume of cell :      587.46
      direct lattice vectors                 reciprocal lattice vectors
     7.221669592  0.000254790 -0.000037449     0.138473041 -0.028700522 -0.020361277
     1.814491212  8.754641979 -0.000229775    -0.000004168  0.114225284 -0.026545746
     1.813855720  2.159458901  9.291780475     0.000000558  0.000002709  0.107621262

 POSITION                                       TOTAL-FORCE (eV/Angst)
 -----------------------------------------------------------------------------------
      6.84216      6.62760      4.62003         0.000541      0.000431     -0.000226
      8.89818      7.54532      3.69639        -0.000083     -0.000447      0.000120
      7.09481      2.20737      2.27442        -0.000349      0.000058      0.000503
      7.13488      8.07960      6.93516         0.000731      0.000219     -0.000262
      5.28865      9.17745      5.52987         0.000151     -0.000255      0.000585
      7.02526      4.50060      3.04195         0.000615      0.000457     -0.000740
      5.29351      4.75060      5.28867        -0.000136      0.000633      0.001450
      3.44274      2.88078      5.77633         0.000353      0.000113     -0.000018
      7.19957      5.64004      6.55168        -0.000362     -0.000041     -0.000407
      1.67336      1.90928      4.14460         0.000260      0.000341     -0.000722
      7.14067      3.08924      6.10726        -0.000028      0.000545      0.000564
      1.68294      5.86516      1.54959         0.000169      0.000036     -0.000209
      1.70919      1.83238      0.48748         0.000339      0.000504      0.000436
      3.05240      8.98082      2.26695         0.000287      0.000448     -0.000521
      3.38316      5.58934      6.54774        -0.000429      0.000850      0.000690
      3.73511      6.60506      4.62738        -0.000968      0.002303     -0.000303
      3.48038      2.13477      2.26265         0.000093     -0.000101     -0.000104
      3.45431      8.06943      6.94350        -0.000474     -0.000227     -0.000315
      8.90730      9.33968      5.49700        -0.000140      0.000406      0.000744
      3.54741      4.45755      3.03888        -0.000521      0.000475      0.000011
      8.90179      4.99909      4.74189        -0.000521      0.001104     -0.000853
      5.28379      1.90909      4.15490         0.000107     -0.000027     -0.000553
      8.97075      3.57050      7.78041        -0.000406     -0.000253      0.000458
      5.28758      8.23156      2.74973         0.000175      0.000507      0.000266
      5.23069      3.54182      7.82284         0.000354     -0.000102      0.000480
      5.28399      5.82876      1.56841        -0.000027      0.001165      0.000064
      5.24761      1.80938      0.39470        -0.000081      0.000588      0.000441
      7.51647      9.00380      2.26134        -0.000458      0.000448     -0.000354
      8.90054      9.58029      3.59561         0.001003     -0.000619      0.001664
      7.07338      4.61030      4.91863        -0.000729     -0.002241      0.000446
      7.12695      8.01418      8.86184         0.000571      0.000812      0.000170
      7.08415      4.48083      7.92284         0.000453      0.000590     -0.001385
      3.48279      1.13192      3.82305        -0.000037     -0.000822      0.000451
      3.50963      4.58389      4.92624        -0.000220     -0.000610     -0.000210
      3.46876      8.02227      8.87004        -0.000814     -0.001136     -0.001399
      3.49043      4.63485      8.06405        -0.000091      0.004748     -0.001548
      5.30242      9.79092      8.75522        -0.005522     -0.005673      0.001194
      8.91147      6.24350      9.08120         0.000220      0.001061     -0.000802
      8.90425      9.81730      8.77070         0.005782     -0.002372      0.000483
      5.29602      6.25775      9.01818        -0.000089      0.001289      0.000733
      7.09770      0.68759      0.60501        -0.000204      0.001215      0.001590
      1.66019      3.50884      2.03048        -0.000502     -0.003910     -0.001676
      5.29449      6.94739      6.18137        -0.000309      0.000465      0.000356
      7.10897      6.82778      2.46582        -0.000665      0.000041     -0.000691
      1.66897      1.63580      6.49164        -0.000305     -0.001729      0.001086
      3.46779      0.57983      0.72284        -0.000137     -0.000715      0.000329
      5.29978      3.47531      1.94718         0.000344      0.000434     -0.001420
      8.90326      7.04405      5.90292        -0.000335      0.000591      0.000513
      3.46913      6.82116      2.47310         0.000625      0.000412     -0.000770
      5.29572      1.67314      6.48767         0.001767     -0.002011     -0.000339
 -----------------------------------------------------------------------------------
    total drift:                               -0.000276     -0.004448     -0.004823
```

The levels, in eV, are:

```
on the mesh  k = 0.0000 0.5000 0.0000  highest filled 2.9406  lowest empty 6.0621
on the mesh  k = 0.0000 0.0000 0.0000  highest filled 2.6992  lowest empty 5.9993
at an edge   k = 0.0000 0.3333 0.0000  highest filled 2.8967  lowest empty 6.0255
at an edge   k = 0.2500 0.0000 0.3333  highest filled 2.6555  lowest empty 5.9830
```

The gap is 5.9830 − 2.9406 = 3.0424 eV.

At a target of 5.00 GPa the points were:

```
point 1
DAV:  10    -0.313021819532E+03    0.13140E-05   -0.19089E-06  1728   0.832E-03
   1 F= -.31302182E+03 E0= -.31302182E+03  d E =-.644556E-23
  in kB      48.15927    49.17337    46.67273    -0.04655    -0.71580    -0.06602
  largest force 98.7 meV/Å
point 2
DAV:   8    -0.313054738484E+03    0.17637E-05   -0.31305E-06  1888   0.105E-02
   1 F= -.31305474E+03 E0= -.31305474E+03  d E =-.570522E-14
  in kB      47.68768    47.07964    47.52111     0.02069     0.10206     0.02479
  largest force 22.2 meV/Å
point 3
DAV:   6    -0.313049495735E+03   -0.17762E-05   -0.48471E-06  2032   0.113E-02
   1 F= -.31304950E+03 E0= -.31304950E+03  d E =-.737225E-11
  in kB      47.80205    47.43553    47.59290     0.00839    -0.02704    -0.00198
  largest force 4.6 meV/Å
```

The last point's cell, positions and forces are:

```
  volume of cell :      559.73
      direct lattice vectors                 reciprocal lattice vectors
     7.140286864 -0.001751877 -0.000495254     0.140041789 -0.029223964 -0.020704635
     1.791616996  8.584473839  0.001395756     0.000026705  0.116488198 -0.027036163
     1.792225146  2.118933685  9.131422702     0.000007591 -0.000019390  0.109514970

 POSITION                                       TOTAL-FORCE (eV/Angst)
 -----------------------------------------------------------------------------------
      6.76557      6.52085      4.53351         0.000321     -0.000150      0.000299
      8.79803      7.40511      3.60423         0.000054     -0.000212      0.000080
      7.01906      2.17139      2.25749         0.000002      0.000008     -0.000368
      7.05199      7.93074      6.80219         0.000670      0.000260      0.000005
      5.22976      9.01519      5.44224        -0.000043     -0.000364      0.000397
      6.93455      4.41387      2.97237         0.000152     -0.000057     -0.000197
      5.23133      4.65015      5.22172        -0.000028      0.000375      0.001246
      3.40133      2.89138      5.82850         0.000108     -0.000216     -0.000915
      7.12525      5.53795      6.42383         0.000015     -0.000035      0.000619
      1.67728      1.94651      4.09159        -0.000369     -0.000313     -0.000690
      7.06015      3.01623      6.00484        -0.000120      0.000124      0.000270
      1.66137      5.72896      1.51922        -0.000008     -0.000181      0.000419
      1.69010      1.78835      0.46611         0.000329      0.000244      0.000653
      3.07299      8.85110      2.26034         0.000072     -0.000330     -0.000409
      3.33277      5.50861      6.42180        -0.000073      0.000113      0.000503
      3.69279      6.50250      4.53636        -0.000380     -0.000472      0.000224
      3.43352      2.09552      2.22233        -0.000065     -0.000005     -0.000338
      3.41159      7.91923      6.80464        -0.000672      0.000220      0.000102
      8.80151      9.16339      5.41092        -0.000130     -0.000013      0.000499
      3.51374      4.36884      2.97457        -0.000199     -0.000154      0.000061
      8.79963      4.90829      4.60002         0.000056     -0.000070     -0.000116
      5.19918      1.95323      4.08979         0.000412     -0.000119     -0.000579
      8.84223      3.47898      7.64621         0.000343      0.000156      0.000157
      5.22723      8.02897      2.69458        -0.000077      0.000325     -0.000157
      5.19320      3.45234      7.68714        -0.000171      0.000363      0.000631
      5.22180      5.69065      1.54277         0.000242     -0.000104      0.000053
      5.18542      1.76439      0.40322        -0.000301      0.000034      0.000393
      7.38001      8.87033      2.25851        -0.000048     -0.000163     -0.000430
      7.01057      0.82483      3.55475        -0.000014      0.000095      0.000660
      6.99138      4.50229      4.82030         0.000076     -0.000676      0.000281
      7.04383      7.83580      8.70810         0.000658     -0.000068      0.000198
      7.00595      4.38218      7.78166        -0.000199     -0.000471     -0.000557
      3.44150      1.07033      3.73232         0.000266      0.000791      0.001119
      3.46753      4.48790      4.82942         0.000490     -0.000934      0.000127
      3.42423      7.83924      8.70774        -0.000802     -0.000342      0.000016
      3.45298      4.46718      7.86394        -0.000404      0.000148     -0.000102
      5.23375      9.59659      8.60754        -0.000321     -0.003496      0.000285
      8.80644      6.08758      8.91807         0.000314     -0.001823      0.000776
      8.80479      9.61948      8.62296         0.000296      0.003826     -0.000627
      5.23234      6.10673      8.86257         0.000201      0.004615     -0.000272
      7.01577      0.68339      0.61256        -0.000720      0.000615     -0.000665
      1.64529      3.43535      2.00869         0.000086      0.000471      0.000119
      5.23291      6.81754      6.07180        -0.000083     -0.000226      0.000408
      7.02539      6.67959      2.40407        -0.000118     -0.000501     -0.000613
      1.65069      1.60921      6.38956        -0.000425     -0.000076     -0.000180
      3.42784      0.56866      0.71414         0.000616      0.000009     -0.000760
      5.23411      3.38998      1.93533         0.000008     -0.001464     -0.002100
      8.79908      6.90629      5.79664         0.000249     -0.000177      0.000728
      3.42937      6.67489      2.40807        -0.000203     -0.000862     -0.000161
      5.23366      1.64708      6.37985        -0.000061      0.001282     -0.001087
 -----------------------------------------------------------------------------------
    total drift:                                0.001164      0.001985     -0.002316
```

The levels, in eV, are:

```
on the mesh  k = 0.0000 0.5000 0.0000  highest filled 3.3628  lowest empty 6.3630
on the mesh  k = 0.0000 0.0000 0.5000  highest filled 3.1055  lowest empty 6.3212
at an edge   k = 0.0000 0.3333 0.0000  highest filled 3.3170  lowest empty 6.3492
at an edge   k = 0.2500 0.0000 0.3333  highest filled 3.0251  lowest empty 6.3074
```

The gap is 6.3074 − 3.3628 = 2.9446 eV.

At a target of 10.00 GPa the points were:

```
point 1
DAV:  10    -0.311326558131E+03    0.10180E-05   -0.20033E-06  1720   0.816E-03
   1 F= -.31132656E+03 E0= -.31132656E+03  d E =-.570591E-18
  in kB      98.95782   100.76517    96.45188    -0.16198    -1.18126    -0.14213
  largest force 106.2 meV/Å
point 2
DAV:   8    -0.311419925708E+03    0.22061E-05   -0.22341E-06  1824   0.100E-02
   1 F= -.31141993E+03 E0= -.31141993E+03  d E =-.622174E-13
  in kB      97.32248    96.84109    97.08538    -0.00263    -0.10588     0.00995
  largest force 23.3 meV/Å
point 3
DAV:   7    -0.311400716006E+03   -0.22372E-05   -0.16182E-06  1488   0.820E-03
   1 F= -.31140072E+03 E0= -.31140072E+03  d E =-.453866E-11
  in kB      97.66560    97.33467    97.47153     0.00782    -0.03017    -0.00699
  largest force 5.3 meV/Å
```

The last point's cell, positions and forces are:

```
  volume of cell :      523.97
      direct lattice vectors                 reciprocal lattice vectors
     7.028501188 -0.003468550 -0.002074111     0.142256805 -0.029980625 -0.021161354
     1.761487563  8.357078875  0.001566228     0.000050879  0.119653500 -0.027685496
     1.761624734  2.063073717  8.919602671     0.000033071 -0.000027982  0.112112558

 POSITION                                       TOTAL-FORCE (eV/Angst)
 -----------------------------------------------------------------------------------
      6.66109      6.37559      4.42097         0.000274     -0.000725      0.000051
      8.65851      7.23167      3.47728        -0.000062     -0.000338     -0.000235
      6.91342      2.12764      2.23123         0.000057      0.000037     -0.000460
      6.93813      7.72360      6.62559         0.000281      0.000165      0.000113
      5.14406      8.78729      5.32648         0.000010     -0.000008      0.001060
      6.80909      4.30004      2.87706        -0.000008     -0.000119     -0.000576
      5.14519      4.50399      5.13284        -0.000124      0.000675      0.002649
      3.34408      2.86486      5.81931        -0.000785      0.000165     -0.000087
      7.02301      5.39285      6.25483         0.000267      0.000743      0.000674
      1.66676      1.98737      4.02492        -0.000578     -0.000430     -0.001385
      6.95023      2.91399      5.86593         0.000579      0.000117     -0.000060
      1.63348      5.56340      1.47716        -0.000081      0.000312      0.000852
      1.66379      1.73621      0.44809        -0.000133      0.000422      0.002051
      3.10529      8.68008      2.26004         0.000022      0.000092     -0.000039
      3.26447      5.38126      6.25598        -0.000226      0.000819      0.000058
      3.62994      6.36256      4.42255        -0.000481     -0.000618      0.000306
      3.37151      2.05434      2.18225         0.000133      0.000088     -0.000600
      3.35429      7.70970      6.62419        -0.000349      0.000186     -0.000058
      8.66038      8.92035      5.30611        -0.000035      0.000438      0.000529
      3.47037      4.26146      2.88245        -0.000157     -0.000161     -0.000062
      8.65939      4.79490      4.39634         0.000107      0.000148      0.001039
      5.09759      1.98306      4.00917         0.000188     -0.000043     -0.000404
      8.67611      3.35856      7.47055        -0.000470      0.000517     -0.000533
      5.14584      7.76163      2.62150         0.000141     -0.000738     -0.000333
      5.13304      3.33647      7.50839         0.000313      0.000073      0.000392
      5.13844      5.51526      1.50529         0.000166      0.000328      0.000029
      5.10466      1.70646      0.40872         0.000254      0.000531      0.000188
      7.18953      8.69452      2.24935        -0.000225      0.000211     -0.000266
      6.90003      0.82983      3.50401        -0.000297      0.000016      0.000140
      6.87967      4.35469      4.68648        -0.000718      0.000401      0.001016
      6.93098      7.60378      8.50202         0.000664      0.000163      0.000568
      6.89562      4.23709      7.58889        -0.000340     -0.000738     -0.000645
      3.37801      0.99739      3.62476         0.000122      0.000380      0.000765
      3.40811      4.34739      4.69659         0.001074     -0.001445      0.000572
      3.36466      7.60378      8.49435        -0.000953     -0.000139      0.000132
      3.39777      4.26481      7.62122        -0.000089     -0.000404     -0.000957
      5.14403      9.34141      8.40377         0.002411     -0.001013     -0.000489
      8.66508      5.88605      8.70497         0.000341     -0.002056      0.001705
      8.66674      9.36202      8.41745        -0.002538      0.004063     -0.001692
      5.14509      5.90910      8.66005        -0.000111      0.001484      0.000785
      6.90675      0.67196      0.62569        -0.000046     -0.001018     -0.002800
      1.62342      3.34534      1.98212        -0.000774     -0.003560     -0.003849
      5.14777      6.63555      5.92894         0.000710      0.001785      0.000272
      6.91198      6.48884      2.32606        -0.000507     -0.001072      0.000881
      1.62496      1.56475      6.24769        -0.000990      0.002840     -0.002141
      3.37485      0.55928      0.70754         0.001120     -0.001397     -0.001463
      5.14561      3.28225      1.90892         0.001189     -0.001424      0.001389
      8.65765      6.71953      5.65372         0.002253      0.000342      0.004257
      3.37646      6.48526      2.32991         0.000402     -0.002777      0.000176
      5.14802      1.60452      6.23071        -0.002000      0.002680     -0.003514
 -----------------------------------------------------------------------------------
    total drift:                                0.002429     -0.002198     -0.005867
```

The levels, in eV, are:

```
on the mesh  k = 0.0000 0.5000 0.0000  highest filled 3.9737  lowest empty 6.7836
on the mesh  k = 0.0000 0.0000 0.0000  highest filled 3.6618  lowest empty 6.7709
at an edge   k = 0.0000 0.3333 0.0000  highest filled 3.9276  lowest empty 6.7852
at an edge   k = 0.2500 0.0000 0.3333  highest filled 3.5559  lowest empty 6.7738
```

The gap is 6.7709 − 3.9737 = 2.7972 eV.

Together, the points are:

| pressure (GPa) | volume (Å³/atom) | energy (meV/atom) | a, b, c (Å) | space group | gap (eV) | Ca–H (Å) | Ca–S (Å) | Mg–H (Å) | Mg–S (Å) |
| --- | --- | --- | --- | --- | --- | --- | --- | --- | --- |
| 0.000 | 12.192 | 0.00 | 7.2841, 9.0731, 9.8401 | P1 | 3.103 | 2.3252 | 2.9233 | 1.9687 | 2.5733 |
| 1.997 | 11.749 | 2.68 | 7.2217, 8.9407, 9.7103 | P1 | 3.042 | 2.2964 | 2.8946 | 1.9518 | 2.5530 |
| 5.010 | 11.195 | 14.65 | 7.1403, 8.7694, 9.5438 | P1 | 2.945 | 2.2591 | 2.8574 | 1.9321 | 2.5315 |
| 10.015 | 10.479 | 47.62 | 7.0285, 8.5407, 9.3230 | P1 | 2.797 | 2.2102 | 2.8049 | 1.9068 | 2.4992 |

By 10.01 GPa the crystal's lengths have changed by -4.92% on average, and its mean bond lengths by -4.95% for Ca–H, -4.05% for Ca–S, -3.14% for Mg–H and -2.88% for Mg–S. The columns of bonds follow the same pairs of atoms at every pressure, those that at rest are within 1.2 times an atom's nearest distance and under 1 Å longer than the sum of the covalent radii, or else under 1.1 times that sum, counting only a cation's distances to anions.

The Birch–Murnaghan equation of third order is P = (3K/2)(x⁷ − x⁵)[1 + (3/4)(K′ − 4)(x² − 1)], with x = (V₀/V)^(1/3). With V₀ held at 12.192 Å³/atom, a fit to 4 points gives K = 50.4 ± 0.1 GPa and K′ = 3.63 ± 0.04, where the error bars are the standard errors of the fit. It returns the pressures 0.000 1.991 5.014 10.014 GPa, and misses none by more than 0.006. A single crystal under pressure has the same stress everywhere, so K should equal Reuss's bound from the elastic tensor, which is 50.3 GPa.

The parabola through the three points nearest to zero pressure gives the gap a slope of -29.4 ± 3.0 meV/GPa. Against the logarithm of the volume the slope, which is the gap's deformation potential, is +1.47 ± 0.15 eV. The error bar is the largest change as further points join the fit.

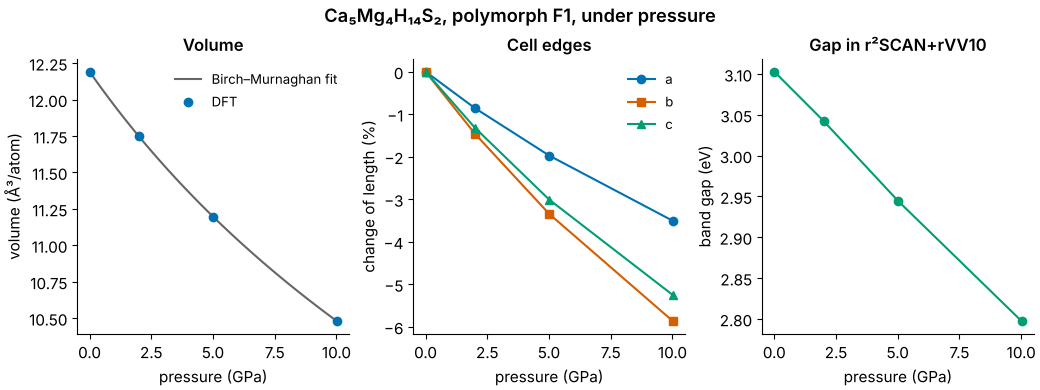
The volume of polymorph F1 against pressure (left), and the change in its cell's edges (middle) and its gap in DFT (right). That is the conventional P1 cell of these runs, whose a, b and c at rest are 7.28, 9.07 and 9.84 Å. At 10.01 GPa the volume is 14.0% smaller than at rest.

### As a strained film

The (0 0 1) planes are the lattice's most widely spaced, with the normal (0.00, 0.00, 1.00), and are the one orientation tried for a film. That plane is stretched or squeezed equally in all directions, as a substrate would hold it, with a positive misfit for a stretch, while the atoms, the thickness and the tilt of the cell's third axis relax. The cell is bulk crystal, with no surface or interface.

At a misfit of -2.0% the points were:

```
point 1
DAV:  10    -0.313597612117E+03    0.21951E-05   -0.28249E-06  1944   0.993E-03
   1 F= -.31359761E+03 E0= -.31359761E+03  d E =-.127381E-31
  in kB      23.44690    19.10261    -3.24249    -0.15139    -0.22229     0.01191
  largest force 57.1 meV/Å
point 2
DAV:   9    -0.313599806001E+03   -0.22026E-06   -0.14986E-06  1656   0.101E-02
   1 F= -.31359981E+03 E0= -.31359981E+03  d E =-.378122E-20
  in kB      24.34982    19.86908    -2.09446    -0.17241    -0.06530    -0.02295
  largest force 37.2 meV/Å
point 3
DAV:   5    -0.313599960162E+03   -0.13106E-06   -0.19871E-05  2832   0.157E-02
   1 F= -.31359996E+03 E0= -.31359996E+03  d E =-.147718E-16
  in kB      24.23654    19.83118    -2.15899    -0.16440    -0.03090    -0.00621
  largest force 30.8 meV/Å
point 4
DAV:   5    -0.313599988505E+03    0.18046E-05   -0.23885E-05  2928   0.192E-02
   1 F= -.31359999E+03 E0= -.31359999E+03  d E =-.996241E-15
  in kB      24.14061    19.84352    -2.29219    -0.16904    -0.00441     0.00756
  largest force 12.6 meV/Å
point 5
DAV:   5    -0.313600011545E+03    0.59755E-06   -0.57602E-06  2008   0.951E-03
   1 F= -.31360001E+03 E0= -.31360001E+03  d E =-.258557E-14
  in kB      24.09202    19.82266    -2.41933    -0.17899    -0.00505     0.00324
  largest force 6.4 meV/Å
```

The last point's cell, positions and forces are:

```
  volume of cell :      593.19
      direct lattice vectors                 reciprocal lattice vectors
     7.138451008  0.000767514  0.000660081     0.140091349 -0.028852382 -0.019826549
     1.794209953  8.708751864  0.004289857    -0.000009952  0.114841829 -0.025906641
     1.794031454  2.152974843  9.543256250    -0.000009685 -0.000049628  0.104799054

 POSITION                                       TOTAL-FORCE (eV/Angst)
 -----------------------------------------------------------------------------------
      6.75396      6.58824      4.76854         0.000185     -0.000223      0.000879
      8.79812      7.52870      3.82074        -0.000046     -0.000079      0.000267
      7.01164      2.19093      2.30949         0.000098      0.000474     -0.000059
      7.06152      8.03866      7.14330         0.000240     -0.000047     -0.000156
      5.22765      9.11699      5.65401         0.000139     -0.000309      0.000282
      6.93410      4.47010      3.16161        -0.000786     -0.000106      0.000655
      5.23188      4.71371      5.48596        -0.000008      0.000228      0.000125
      3.39141      2.84629      5.89424         0.000070     -0.000202     -0.000448
      7.13631      5.59186      6.74027         0.000211      0.000039      0.000182
      1.63621      1.88340      4.23471         0.001155      0.000137      0.000497
      7.07358      3.04242      6.22918        -0.000008     -0.000302      0.000494
      1.66903      5.86639      1.58832        -0.000590      0.000128      0.000488
      1.69808      1.83296      0.48766         0.000115     -0.000590     -0.000303
      3.01644      8.91809      2.29564        -0.000061     -0.000258     -0.000084
      3.32354      5.54244      6.73939        -0.000127      0.000172     -0.000043
      3.70362      6.57110      4.77657         0.000077     -0.000259      0.000474
      3.44005      2.11044      2.32444        -0.000018      0.000524      0.000605
      3.40706      8.02324      7.15593        -0.000111      0.000138     -0.000162
      8.80526      9.28763      5.62426         0.000165     -0.000206      0.000618
      3.51567      4.43433      3.15449         0.000529     -0.000146      0.000708
      8.79936      5.00906      4.86613         0.000032      0.000177     -0.000099
      5.23873      1.88340      4.25387        -0.000945      0.000781      0.000638
      8.85654      3.56042      8.01093        -0.000428      0.000044      0.000092
      5.22882      8.19099      2.84494        -0.000341     -0.000036      0.000381
      5.18292      3.54208      8.03590         0.000514      0.000356     -0.000328
      5.22038      5.83136      1.59411         0.000312     -0.000164      0.000135
      5.17870      1.81222      0.40955        -0.000079     -0.000165     -0.000353
      7.43675      8.93790      2.29630         0.000016     -0.000399     -0.000339
      7.00540      0.83757      3.67507        -0.000241     -0.000700     -0.000236
      6.99478      4.56549      5.07275         0.000399      0.000379      0.000509
      7.04881      8.00186      9.09500        -0.000220      0.000532      0.000524
      7.01226      4.49662      8.17901         0.000484     -0.000745      0.000188
      3.44191      1.12694      3.92312        -0.000027     -0.000008     -0.000699
      3.46704      4.55505      5.07512        -0.000400     -0.000051      0.000588
      3.42943      8.01027      9.11108         0.000335     -0.000111      0.000339
      3.44693      4.62853      8.30004        -0.000213     -0.000084      0.000387
      5.24389      9.76787      8.95203         0.001299     -0.004041     -0.001112
      8.81017      6.22333      9.35793        -0.000995      0.001795     -0.001229
      8.80310      9.79253      8.97892        -0.001653     -0.000789      0.000034
      5.23785      6.24475      9.26275         0.000706      0.004737     -0.001035
      7.01488      0.67286      0.61735        -0.000574      0.003110     -0.000219
      1.64264      3.49141      2.05198         0.000540      0.003226     -0.003635
      5.23509      6.90451      6.37775        -0.000231     -0.000844     -0.002433
      7.02513      6.78369      2.59205         0.000925     -0.001902     -0.004662
      1.64832      1.61744      6.66374         0.000835      0.001734     -0.001244
      3.42832      0.55575      0.75420         0.000462     -0.000288      0.001769
      5.23568      3.46775      1.97130        -0.000880     -0.002473      0.001303
      8.79941      7.02504      6.04212         0.000029     -0.003326      0.005471
      3.43465      6.78119      2.60244         0.000018     -0.000581      0.000766
      5.23910      1.67201      6.65351        -0.000904      0.000723     -0.000524
 -----------------------------------------------------------------------------------
    total drift:                               -0.000828     -0.003729      0.002877
```

The levels, in eV, are:

```
on the mesh  k = 0.0000 0.5000 0.0000  highest filled 2.8025  lowest empty 5.9615
on the mesh  k = 0.0000 0.0000 0.0000  highest filled 2.5442  lowest empty 5.9080
at an edge   k = 0.0000 0.3333 0.0000  highest filled 2.7577  lowest empty 5.9344
at an edge   k = 0.2500 0.0000 0.3333  highest filled 2.5064  lowest empty 5.9190
```

The gap is 5.9080 − 2.8025 = 3.1055 eV.

At a misfit of +2.0% the points were:

```
point 1
DAV:  11    -0.313610194432E+03    0.89104E-06   -0.19056E-06  1728   0.793E-03
   1 F= -.31361019E+03 E0= -.31361019E+03  d E =-.677523E-12
  in kB     -24.12414   -20.52370    -1.08041     0.74799     0.41553     0.03362
  largest force 94.8 meV/Å
point 2
DAV:   9    -0.313616478780E+03   -0.39188E-06   -0.78035E-06  2336   0.958E-03
   1 F= -.31361648E+03 E0= -.31361648E+03  d E =-.181127E-34
  in kB     -24.75568   -21.78987    -2.37913     0.49197    -0.00360    -0.00804
  largest force 20.2 meV/Å
point 3
DAV:   6    -0.313616840909E+03    0.94564E-06   -0.26425E-06  1976   0.799E-03
   1 F= -.31361684E+03 E0= -.31361684E+03  d E =-.191444E-34
  in kB     -24.71196   -21.68995    -2.31918     0.53921    -0.01708    -0.00180
  largest force 5.0 meV/Å
```

The last point's cell, positions and forces are:

```
  volume of cell :      627.27
      direct lattice vectors                 reciprocal lattice vectors
     7.429816369  0.000797349 -0.000486244     0.134594476 -0.027754842 -0.020337862
     1.867441730  9.064172213 -0.011177426    -0.000013561  0.110294777 -0.026345231
     1.865730972  2.224423061  9.311626269     0.000007012  0.000130946  0.107359940

 POSITION                                       TOTAL-FORCE (eV/Angst)
 -----------------------------------------------------------------------------------
      7.03926      6.83146      4.61779        -0.000200     -0.000435      0.000301
      9.14630      7.78850      3.72029        -0.000105     -0.000644     -0.000285
      7.28664      2.27578      2.27950        -0.000023     -0.000104     -0.000321
      7.33650      8.33928      6.94637         0.000027     -0.000312      0.000197
      5.43276      9.50036      5.55112        -0.000041     -0.000628     -0.000543
      7.24772      4.65852      3.03418         0.000809     -0.000092     -0.000193
      5.44713      4.93952      5.22763         0.000102     -0.000016     -0.000011
      3.55701      2.95755      5.69246         0.000411     -0.000065      0.000277
      7.38187      5.82342      6.58188        -0.000380      0.000789     -0.000008
      1.73370      1.90001      4.14920         0.000074      0.000152     -0.000495
      7.33446      3.23539      6.12519         0.000061     -0.000436     -0.000391
      1.73288      6.09795      1.55635        -0.000120      0.000461     -0.000230
      1.75036      1.89870      0.49983         0.000018     -0.000381      0.000089
      3.06722      9.25158      2.26340        -0.000280     -0.000618      0.000839
      3.50956      5.76135      6.56628         0.000184      0.000616      0.000469
      3.83302      6.80588      4.63305        -0.000064     -0.000285     -0.000097
      3.59936      2.21216      2.26243         0.000000     -0.000420     -0.000255
      3.56295      8.33798      6.95733        -0.000236     -0.000163     -0.000155
      9.17675      9.66658      5.51092         0.000014     -0.000504     -0.001491
      3.63535      4.61232      3.03055        -0.001046     -0.000272      0.000146
      9.15889      5.15123      4.81434         0.000056     -0.000175      0.000236
      5.43671      1.85067      4.18307         0.000059      0.000480     -0.000291
      9.24787      3.70788      7.79398        -0.000005      0.000021      0.000514
      5.43828      8.57072      2.73940         0.000124      0.000174      0.000045
      5.36622      3.66480      7.84085        -0.000047      0.000245      0.000253
      5.43836      6.05584      1.57388         0.000084      0.000160     -0.000141
      5.41167      1.87543      0.36548         0.000052     -0.000289      0.000213
      7.79311      9.27234      2.23990         0.000342     -0.000529      0.000716
      9.14187      9.87805      3.58255         0.000178      0.000647      0.000068
      7.27392      4.82052      4.92113        -0.000196     -0.000397     -0.000047
      7.33077      8.29664      8.88050         0.000606      0.000350      0.000259
      7.26458      4.57697      7.89188         0.000380     -0.000722      0.001060
      3.58691      1.20927      3.85745        -0.000091     -0.002230      0.001778
      3.61530      4.75699      4.93593        -0.000220      0.000018      0.000895
      3.57537      8.31041      8.89305        -0.000547      0.000081     -0.000072
      3.57858      4.86698      8.12722        -0.000266     -0.000677      0.000113
      5.46226     10.11613      8.78657        -0.000933     -0.003166      0.001963
      9.18333      6.50577      9.08775        -0.000646      0.001576     -0.000154
      9.15750     10.14704      8.78935         0.000510     -0.000313      0.000689
      5.44141      6.49782      9.03190         0.000789      0.002032     -0.001146
      7.30511      0.69947      0.59043        -0.000800     -0.002111      0.000437
      1.70227      3.63780      2.03753        -0.000090      0.002220     -0.001826
      5.44537      7.18227      6.17893        -0.000065      0.004547     -0.002104
      7.32234      7.09565      2.44875         0.000492      0.000789     -0.001516
      1.72040      1.68460      6.49474        -0.000886     -0.002050      0.000468
      3.56915      0.61051      0.70379         0.000434      0.000684      0.000662
      5.46116      3.62202      1.91833         0.000544      0.002896     -0.002713
      9.16632      7.27157      5.93616         0.000587      0.002060      0.001335
      3.56021      7.08812      2.46382        -0.000611      0.001502     -0.000478
      5.44817      1.69919      6.50455         0.000961     -0.004466      0.000942
 -----------------------------------------------------------------------------------
    total drift:                                0.002867      0.002853      0.000874
```

The levels, in eV, are:

```
on the mesh  k = 0.0000 0.5000 0.0000  highest filled 2.4381  lowest empty 5.6498
on the mesh  k = 0.3333 0.0000 0.5000  highest filled 2.1946  lowest empty 5.5896
at an edge   k = 0.0000 0.3333 0.0000  highest filled 2.4018  lowest empty 5.5950
at an edge   k = 0.2500 0.0000 0.3333  highest filled 2.2322  lowest empty 5.5598
```

The gap is 5.5598 − 2.4381 = 3.1217 eV.

The stress that the unstrained cell keeps does work on any strain, which would favour one sign. So the strain energy is the energy less V₀ σ₀:ε, where ε is the whole strain of the relaxed cell. Together, the points are:

| misfit (%) | energy (meV/atom) | strain energy (meV/atom) | from the elastic tensor (meV/atom) | mean tension in the plane (GPa) | strain along the normal (%) | space group | gap (eV) |
| --- | --- | --- | --- | --- | --- | --- | --- |
| -2.0 | 3.64 | 3.62 | 3.48 | -2.428 | 1.32 | P1 | 3.106 |
| 0.0 | 0.00 | 0.00 | 0.00 | 0.000 | 0.00 | P1 | 3.103 |
| 2.0 | 3.30 | 3.32 | 3.48 | 2.101 | -1.09 | P1 | 3.122 |

The elastic tensor gives this plane a biaxial modulus M of 114.3 GPa, an energy of M e² per volume, and a strain along the normal of -0.59 e. The strain energies depart from that as the response stops being linear.

A strain can split a band edge or change which band it is, so the gap's slope is given for each side, from the unstrained point and the nearest other. For each 1% by which the misfit rises it is -1 meV when squeezed and +9 meV when stretched.

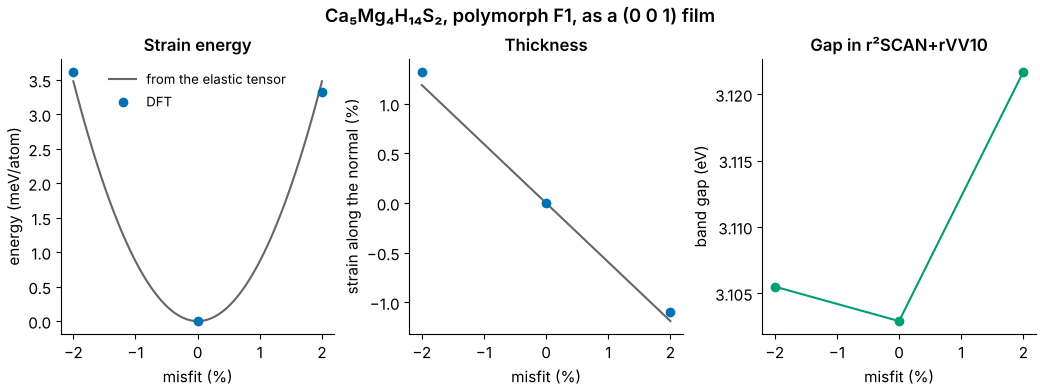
The strain energy of polymorph F1 when its (0 0 1) plane is stretched or squeezed equally in all directions (left), and its strain along the normal (middle) and its gap in DFT (right). The grey lines are what the elastic tensor predicts.

### How far to trust it

The error bars are those of the fits, and leave out the functional's error and the effect of temperature. These runs follow this polymorph alone, in its own cell and symmetry, so they would miss most transitions. These gaps are those of r²SCAN+rVV10, which are usually too small, so their changes mean more than their sizes.

## Ideal strength of Ca5Mg4H14S2, polymorph F1

The ideal strength is the highest stress that a perfect crystal bears before it gives way. A real one fails at its flaws far sooner, but the ideal strength sets the limit, and shows which bonds go first and whether shear or tension is the easier way to fail.

The values are for this polymorph's structure F1-1.

The settings and the unstrained structure are those of the elastic constants: VASP with plane waves up to 600 eV and r²SCAN+rVV10, in a cell of 50 atoms with a 3×2×2 k-mesh. There is no spin polarisation or spin–orbit coupling. A load is applied in steps, each to the last one's relaxed cell. One strain is imposed, and the other five and the atoms relax until those stresses match the unstrained cell's, to forces under 10 meV/Å, or 20 after eight points. A relaxation starts from a guess in the open learned potential PET-OMat, where that stays near the start. That guess could break a bond too soon, so where the stress falls by over 3% straight after its highest, the step is done again without it. A load ends once its stress has fallen by about 2% from its highest, or after twelve steps, or at a step that doesn't settle. So only the first peak is found, which may be a slip or a change of structure rather than a fracture. The first pull is across the most widely spaced planes. The shear slides the most widely spaced planes along their shortest repeat, in one sense only. The cell keeps whatever symmetry the load leaves it, so a weaker way of failing that breaks that symmetry, or needs a larger cell, would be missed. The numbers of k-points and of points in the Fourier grids stay as they were, so along a stretch the k-mesh gets finer and the grids coarser.

For each point the listings have VASP's last cycle, its energy in eV and its stress, and then the largest force. The stress is in kbar, in the order xx, yy, zz, xy, yz, zx, and is positive in compression. In the tables it is multiplied by −0.1 and resolved on the load. It is the true stress, and the strain is the engineering one. Normal stresses first have the finite basis's offset taken off, which is 0.232 GPa, with tension positive, times the unstrained volume over the cell's own. The unstrained cell keeps a stress of -0.024 0.013 0.000 0.003 0.000 -0.001 GPa, with tension positive and in the order xx, yy, zz, yz, xz, xy. Indices are the conventional cell's, and Cartesian directions refer to the frame that has x along a and y in the plane of a and b. The unstrained cell's last point was:

```
DAV:   5    -0.313781835158E+03   -0.21719E-07   -0.11913E-07  1320   0.220E-03
   1 F= -.31378184E+03 E0= -.31378184E+03  d E =-.631195E-21
  in kB      -2.07494    -2.44576    -2.31529     0.00588    -0.02624    -0.00152
```

Gaps are followed on the k-mesh alone, whose points are in the calculated cell's reciprocal vectors, so the true one may be smaller.

The levels, in eV, are:

```
on the mesh  k = 0.0000 0.5000 0.0000  highest filled 2.6399  lowest empty 5.8203
on the mesh  k = 0.0000 0.0000 0.0000  highest filled 2.4180  lowest empty 5.7543
```

The gap is 5.7543 − 2.6399 = 3.1144 eV.

### The pull across (0 0 1)

In Cartesian axes the pull is along (0.00, 0.00, 1.00). Each step adds a strain of 4% to the last cell.

Step 1:

```
point 1
DAV:  10    -0.313564066774E+03    0.19996E-05   -0.42200E-06  2168   0.112E-02
   1 F= -.31356407E+03 E0= -.31356407E+03  d E =-.683086E-33
  in kB      -1.87439    -2.20050   -28.67283    -0.03778    -0.34741    -0.00289
  largest force 107.5 meV/Å
point 2
DAV:   9    -0.313568697153E+03   -0.26454E-06   -0.14949E-05  2568   0.118E-02
   1 F= -.31356870E+03 E0= -.31356870E+03  d E =-.209674E-25
  in kB      -1.92174    -3.03711   -28.46567    -0.07381    -0.16275    -0.04959
  largest force 60.1 meV/Å
point 3
DAV:   6    -0.313569336486E+03    0.20011E-05   -0.68253E-06  2424   0.142E-02
   1 F= -.31356934E+03 E0= -.31356934E+03  d E =-.156184E-23
  in kB      -1.96894    -2.85536   -28.54910     0.02499     0.04411    -0.02133
  largest force 49.5 meV/Å
point 4
DAV:   6    -0.313569658461E+03    0.35989E-06   -0.65852E-06  2224   0.138E-02
   1 F= -.31356966E+03 E0= -.31356966E+03  d E =-.898215E-23
  in kB      -1.96112    -2.72736   -28.38249     0.02839     0.00494     0.01237
  largest force 30.5 meV/Å
point 5
DAV:   6    -0.313569816568E+03   -0.12308E-05   -0.77138E-06  2304   0.145E-02
   1 F= -.31356982E+03 E0= -.31356982E+03  d E =-.749523E-23
  in kB      -1.89239    -2.41151   -28.37983    -0.00333     0.00047     0.01779
  largest force 9.3 meV/Å
```

The last point's cell, positions and forces are:

```
  volume of cell :      623.79
      direct lattice vectors                 reciprocal lattice vectors
     7.208414473 -0.002721788  0.001229147     0.138719347 -0.028361036 -0.019312838
     1.807523109  8.834883076  0.008905536     0.000047058  0.113203562 -0.025297808
     1.811322404  2.188483896  9.796477691    -0.000017448 -0.000099350  0.102102925

 POSITION                                       TOTAL-FORCE (eV/Angst)
 -----------------------------------------------------------------------------------
      6.82647      6.66916      4.92503        -0.000624      0.000030      0.001616
      8.88570      7.63883      3.94527        -0.000105     -0.001106     -0.000297
      7.07936      2.20977      2.35298        -0.000029      0.000159      0.000741
      7.12771      8.14045      7.35466         0.000361      0.000232     -0.001282
      5.27767      9.24254      5.79664         0.000184     -0.001085     -0.000541
      7.01834      4.53504      3.27317        -0.001251      0.000102      0.000789
      5.27824      4.79967      5.60394         0.000101     -0.000294     -0.002874
      3.41887      2.87818      5.99541         0.000125      0.001445     -0.001056
      7.19098      5.64498      6.94606         0.001177      0.001770      0.000345
      1.65094      1.81272      4.32287         0.000173      0.001313      0.000608
      7.14673      3.02868      6.26832         0.000249     -0.000608     -0.000544
      1.68673      5.99520      1.63158        -0.000578      0.000941      0.002305
      1.70998      1.86391      0.48777         0.000207     -0.001460     -0.000361
      3.01455      8.99805      2.31119         0.000051     -0.000181      0.002139
      3.36617      5.60820      6.94514        -0.001568      0.001680      0.000403
      3.73024      6.65795      4.93269         0.000888      0.000030      0.001083
      3.47257      2.12963      2.38054         0.000186      0.000148      0.000729
      3.43499      8.13398      7.36623        -0.000134      0.000395     -0.000436
      8.88337      9.39872      5.76415         0.000242     -0.001006     -0.000663
      3.53241      4.50308      3.26278         0.000679     -0.000139      0.000959
      8.88384      5.09162      5.06586        -0.000543      0.000173     -0.000278
      5.29131      1.82919      4.34596        -0.000683      0.000494     -0.000386
      8.91616      3.64998      8.24715        -0.000875      0.001674      0.000072
      5.27964      8.31984      2.93714        -0.000137      0.001662      0.000622
      5.25504      3.63713      8.25739         0.000930      0.002229     -0.000762
      5.26525      5.95443      1.64128         0.000734     -0.000359      0.000755
      5.22912      1.84792      0.44527         0.000070     -0.000771      0.000707
      7.54756      9.01088      2.32868         0.000130     -0.000809      0.000240
      8.88462      9.66484      3.75458        -0.001362     -0.000345      0.000002
      7.06438      4.63030      5.23604         0.002968      0.002144      0.004353
      7.11105      8.15577      9.33320         0.000518     -0.000752      0.000639
      7.08481      4.65815      8.48320         0.000674      0.000225      0.001249
      3.47650      1.13877      4.02724        -0.000894      0.000765     -0.000094
      3.49393      4.63155      5.23283        -0.002271     -0.000686      0.001918
      3.46033      8.17050      9.35183        -0.000120      0.000165      0.000997
      3.47209      4.73940      8.55436        -0.000275      0.000294      0.000484
      5.29439      9.93612      9.14482        -0.006913     -0.006158      0.000480
      8.89323      6.35320      9.63425         0.000417     -0.003006     -0.000902
      8.87872      9.95013      9.18848         0.007231      0.001850     -0.000244
      5.28356      6.37598      9.52103        -0.000273      0.002645     -0.003020
      7.07969      0.65163      0.61716         0.000602      0.004137     -0.001218
      1.65533      3.54406      2.06822         0.002284     -0.005532     -0.002637
      5.28333      6.99984      6.55989        -0.000986     -0.000235      0.000094
      7.09427      6.87869      2.71369        -0.000007      0.001580     -0.001438
      1.65784      1.63463      6.81876         0.001130      0.000213     -0.001599
      3.45862      0.54833      0.76080        -0.000418      0.001639     -0.001337
      5.28822      3.53252      2.01616        -0.000876     -0.000779     -0.005284
      8.87973      7.13160      6.20156         0.001034     -0.001820      0.003759
      3.46545      6.88157      2.72966        -0.002223     -0.001466     -0.000311
      5.29731      1.69581      6.81200        -0.000200     -0.001540     -0.000524
 -----------------------------------------------------------------------------------
    total drift:                               -0.000012     -0.003693     -0.004995
```

The levels, in eV, are:

```
on the mesh  k = 0.0000 0.5000 0.0000  highest filled 2.3872  lowest empty 5.6130
on the mesh  k = 0.0000 0.0000 0.0000  highest filled 2.1506  lowest empty 5.5526
```

The gap is 5.5526 − 2.3872 = 3.1654 eV.

Step 2:

```
point 1
DAV:  10    -0.313007265476E+03    0.15229E-05   -0.56547E-06  2256   0.119E-02
   1 F= -.31300727E+03 E0= -.31300727E+03  d E =-.383182E-12
  in kB      -1.54137    -2.45096   -46.00881     0.19099     1.45996     0.39995
  largest force 112.6 meV/Å
point 2
DAV:   9    -0.313020423126E+03   -0.25671E-06   -0.27657E-06  2048   0.727E-03
   1 F= -.31302042E+03 E0= -.31302042E+03  d E =-.343001E-25
  in kB      -2.18913    -2.62812   -45.53703    -0.00177    -0.11287    -0.29113
  largest force 51.6 meV/Å
point 3
DAV:   7    -0.313021744886E+03   -0.32808E-06   -0.10410E-05  2432   0.106E-02
   1 F= -.31302174E+03 E0= -.31302174E+03  d E =-.456092E-22
  in kB      -2.06482    -2.60467   -45.58981     0.00933    -0.14134     0.06378
  largest force 23.9 meV/Å
point 4
DAV:   6    -0.313021950324E+03    0.33399E-06   -0.82066E-06  2352   0.146E-02
   1 F= -.31302195E+03 E0= -.31302195E+03  d E =-.835874E-22
  in kB      -1.96871    -2.46174   -45.41247     0.00221    -0.09600    -0.03539
  largest force 9.5 meV/Å
```

The last point's cell, positions and forces are:

```
  volume of cell :      636.93
      direct lattice vectors                 reciprocal lattice vectors
     7.130107177 -0.002796482  0.002356051     0.140245284 -0.028571978 -0.018592848
     1.787775614  8.769370849  0.009080120     0.000052767  0.114047692 -0.024321722
     1.793201380  2.171940755 10.188400894    -0.000032479 -0.000095035  0.098176805

 POSITION                                       TOTAL-FORCE (eV/Angst)
 -----------------------------------------------------------------------------------
      6.75947      6.60471      5.18597         0.000420      0.000154     -0.000370
      8.78902      7.66537      4.13383        -0.000073     -0.000188     -0.000519
      7.00169      2.17606      2.39679         0.000261      0.000041      0.000171
      7.05680      8.06450      7.65961        -0.000456      0.000300     -0.000053
      5.22208      9.16042      6.02305         0.000363      0.000030      0.000207
      6.91138      4.49022      3.43958         0.000004     -0.000268      0.000189
      5.22047      4.74567      5.87457        -0.000070     -0.000067     -0.000751
      3.36021      2.81242      6.11050         0.000529     -0.002089      0.002209
      7.13544      5.56563      7.25701        -0.000751     -0.000221     -0.001004
      1.59157      1.72556      4.44794        -0.000328      0.000238      0.000039
      7.09816      2.96630      6.43673        -0.000156      0.000347     -0.000527
      1.67449      6.01059      1.73896         0.000272      0.000277      0.001440
      1.72070      1.84543      0.49197         0.000046      0.000109      0.000112
      3.02614      8.86551      2.29097        -0.000405     -0.000045      0.000562
      3.30387      5.52288      7.24991         0.000674      0.000085     -0.000754
      3.68429      6.60388      5.19661        -0.000569      0.000009     -0.000762
      3.43397      2.09855      2.48927        -0.000137     -0.000349     -0.000905
      3.39147      8.05204      7.67669         0.000430      0.000702     -0.000186
      8.78396      9.32054      6.01845        -0.000569     -0.000106     -0.000540
      3.52622      4.48059      3.42393        -0.000405     -0.000337      0.000495
      8.78772      5.09905      5.23655         0.000072     -0.000138      0.000735
      5.26887      1.75127      4.48607         0.000536      0.001266     -0.001251
      8.80899      3.64878      8.61647         0.000109      0.000769     -0.000498
      5.22735      8.25134      3.20304        -0.000152     -0.000172     -0.000275
      5.20707      3.66426      8.53882        -0.000086      0.000457      0.000007
      5.20484      6.06900      1.67826        -0.000141     -0.000660      0.000619
      5.14303      1.83276      0.46592         0.000299      0.000132      0.000272
      7.44133      8.87961      2.32526         0.000049      0.000350      0.000616
      6.99216      0.85634      3.86337         0.000159      0.000148      0.002342
      6.99329      4.57742      5.47538         0.000216     -0.000944     -0.000109
      7.03806      8.13865      9.65805         0.000296      0.000553     -0.000992
      7.00073      4.63993      8.87117         0.000375      0.001427     -0.000052
      3.43337      1.14607      4.22336        -0.000210      0.000157      0.001840
      3.45320      4.59272      5.46272        -0.001005     -0.000785     -0.000792
      3.42234      8.15333      9.69350         0.000219     -0.000353     -0.002039
      3.44504      4.70076      8.92294        -0.000174      0.001174     -0.000437
      5.24000      9.91356      9.38221        -0.004201     -0.001444     -0.001106
      8.79867      6.33278     10.05970        -0.001540      0.007280      0.000276
      8.78193      9.92742      9.43948         0.004009     -0.008614     -0.000075
      5.22791      6.36952      9.90986         0.001750      0.001056     -0.000542
      7.00308      0.60865      0.61778         0.000255     -0.002757     -0.001406
      1.64403      3.53086      2.07534        -0.001015      0.000653      0.001208
      5.22752      6.92977      6.85976         0.000036      0.000437      0.000552
      7.01767      6.81315      2.96540         0.000665     -0.000792      0.003986
      1.63872      1.59715      7.08962        -0.000929      0.000367      0.001612
      3.41927      0.44794      0.86089        -0.000363     -0.001796     -0.000574
      5.22274      3.52176      2.03042         0.000874      0.003137     -0.001310
      8.78115      7.09383      6.45353         0.000509      0.001206     -0.000557
      3.43186      6.82375      2.98638         0.000707     -0.001265      0.000047
      5.24863      1.68403      7.07276        -0.000397      0.000530     -0.001151
 -----------------------------------------------------------------------------------
    total drift:                               -0.001483     -0.000289      0.001677
```

The levels, in eV, are:

```
on the mesh  k = 0.0000 0.5000 0.0000  highest filled 2.1705  lowest empty 5.3879
on the mesh  k = 0.0000 0.5000 0.5000  highest filled 2.1037  lowest empty 5.3565
```

The gap is 5.3565 − 2.1705 = 3.1860 eV.

Step 3:

```
point 1
DAV:  10    -0.312240112097E+03   -0.27359E-06   -0.11110E-05  2592   0.154E-02
   1 F= -.31224011E+03 E0= -.31224011E+03  d E =-.117357E-31
  in kB      -1.36630    -0.86538   -52.02320    -0.00219     0.37661     0.04358
  largest force 139.0 meV/Å
point 2
DAV:   8    -0.312259900312E+03    0.63758E-06   -0.16424E-05  2880   0.169E-02
   1 F= -.31225990E+03 E0= -.31225990E+03  d E =-.371893E-19
  in kB      -1.96542    -2.39690   -55.15964    -0.03046    -0.04761     0.02584
  largest force 23.0 meV/Å
point 3
DAV:   7    -0.312261588853E+03    0.20243E-05   -0.13327E-05  2816   0.134E-02
   1 F= -.31226159E+03 E0= -.31226159E+03  d E =-.542035E-12
  in kB      -1.95273    -2.29552   -55.32706     0.01806    -0.14068     0.01372
  largest force 16.8 meV/Å
point 4
DAV:   8    -0.312262282558E+03    0.15499E-05   -0.99593E-06  2728   0.167E-02
   1 F= -.31226228E+03 E0= -.31226228E+03  d E =-.824891E-36
  in kB      -1.92020    -2.23432   -55.63290     0.01611    -0.14018     0.06167
  largest force 24.7 meV/Å
point 5
DAV:   7    -0.312263109040E+03   -0.10417E-05   -0.11088E-05  2584   0.106E-02
   1 F= -.31226311E+03 E0= -.31226311E+03  d E =-.488891E-33
  in kB      -1.93765    -2.38194   -55.72161     0.01527    -0.10374     0.04626
  largest force 9.4 meV/Å
point 6
DAV:   8    -0.312263537811E+03    0.16016E-05   -0.21220E-05  2984   0.231E-02
   1 F= -.31226354E+03 E0= -.31226354E+03  d E =-.342511E-33
  in kB      -1.82866    -2.49773   -55.47953     0.01868    -0.15695     0.03895
  largest force 35.1 meV/Å
point 7
DAV:   9    -0.312264438836E+03   -0.15184E-06   -0.19869E-06  1608   0.907E-03
   1 F= -.31226444E+03 E0= -.31226444E+03  d E =-.896456E-33
  in kB      -1.92416    -2.46281   -55.19459     0.01238    -0.12792     0.00531
  largest force 19.4 meV/Å
point 8
DAV:   7    -0.312265515698E+03    0.17554E-05   -0.70502E-06  2384   0.942E-03
   1 F= -.31226552E+03 E0= -.31226552E+03  d E =-.612827E-32
  in kB      -1.94936    -2.49174   -54.92134     0.01528    -0.15787     0.03336
  largest force 12.5 meV/Å
point 9
DAV:   9    -0.312262468370E+03   -0.11934E-05   -0.12884E-05  2744   0.134E-02
   1 F= -.31226247E+03 E0= -.31226247E+03  d E =-.201601E-27
  in kB      -1.77941    -2.47925   -52.95544     0.01205    -0.27938     0.06788
  largest force 120.2 meV/Å
point 10
DAV:   9    -0.312266547929E+03   -0.35323E-06   -0.27413E-06  1944   0.848E-03
   1 F= -.31226655E+03 E0= -.31226655E+03  d E =-.571726E-31
  in kB      -2.00656    -2.32279   -54.46306    -0.00680    -0.12410    -0.01223
  largest force 13.6 meV/Å
point 11
DAV:   8    -0.312267624226E+03    0.10895E-05   -0.85604E-06  2432   0.117E-02
   1 F= -.31226762E+03 E0= -.31226762E+03  d E =-.714372E-29
  in kB      -1.99218    -2.28329   -53.52879    -0.00719    -0.24068     0.00912
  largest force 23.4 meV/Å
point 12
DAV:   6    -0.312267902727E+03    0.10389E-05   -0.38613E-06  2040   0.157E-02
   1 F= -.31226790E+03 E0= -.31226790E+03  d E =-.876545E-29
  in kB      -1.97864    -2.32096   -53.44376     0.00850    -0.23192     0.00787
  largest force 10.6 meV/Å
```

The last point's cell, positions and forces are:

```
  volume of cell :      650.40
      direct lattice vectors                 reciprocal lattice vectors
     7.079126698 -0.003297474  0.000022066     0.141247008 -0.028787050 -0.017679023
     1.774314811  8.672808873  0.053853428     0.000053847  0.115440846 -0.023989798
     1.776555571  2.203256623 10.606236476    -0.000000567 -0.000586094  0.094405996

 POSITION                                       TOTAL-FORCE (eV/Angst)
 -----------------------------------------------------------------------------------
      6.73784      6.57250      5.48027        -0.000275      0.000004     -0.000901
      8.71528      7.77288      4.28699        -0.000497      0.001162     -0.002083
      6.96554      2.06744      2.53010        -0.000281      0.000624     -0.000332
      7.01182      8.00745      7.99647        -0.000127     -0.000318      0.000147
      5.19628      9.11699      6.32686        -0.000895     -0.000061      0.000720
      6.78007      4.42325      3.64534         0.000409      0.000429      0.001154
      5.18108      4.74105      6.18095         0.000710     -0.000872     -0.000502
      3.32014      2.82709      6.36119         0.000566     -0.001190      0.000346
      7.11192      5.51083      7.59472         0.000071      0.000222     -0.000028
      1.59680      1.73487      4.62802         0.000904     -0.000269      0.000476
      7.06338      2.93264      6.58781        -0.000194     -0.000118     -0.001291
      1.66480      5.89832      2.04375         0.000279     -0.000998     -0.000408
      1.74063      1.79660      0.49761        -0.000526     -0.000278     -0.000230
      3.16913      8.61438      2.19063        -0.001437     -0.000344      0.000233
      3.24625      5.48083      7.59135        -0.000073      0.000406      0.000349
      3.62689      6.58364      5.49789        -0.001751     -0.000773      0.000251
      3.39508      2.04350      2.60273        -0.000743     -0.000777      0.000022
      3.35651      7.99502      7.98025         0.000324     -0.000897     -0.000530
      8.70849      9.26937      6.31644        -0.000098     -0.001716      0.009374
      3.58665      4.43555      3.63032         0.000596     -0.001062     -0.000212
      8.72427      5.11523      5.42027         0.000044     -0.000558     -0.000409
      5.21465      1.78535      4.62741        -0.000857      0.003125      0.001205
      8.73030      3.68859      9.03253         0.000878      0.000645     -0.000171
      5.18881      8.12739      3.62358         0.000521     -0.001653     -0.002259
      5.17879      3.75219      8.78193        -0.000197     -0.000170      0.000654
      5.16414      6.32497      1.72808         0.000580     -0.000142      0.002208
      5.07643      1.78791      0.48674         0.000435     -0.000330     -0.000217
      7.20103      8.64301      2.21452         0.000252     -0.002455     -0.002235
      6.94251      1.01333      4.22167         0.001846     -0.001092     -0.004388
      6.93759      4.56912      5.73115        -0.000110      0.000944     -0.000333
      6.98310      8.13255     10.01163         0.001593      0.002001     -0.001220
      6.93868      4.64463      9.29573         0.001521     -0.000245     -0.001250
      3.40585      1.14012      4.42713         0.000277      0.001211      0.001487
      3.43009      4.58230      5.72472        -0.000247     -0.000883      0.000475
      3.38228      8.11780      9.96379        -0.001116      0.001903     -0.001231
      3.43249      4.65965      9.31893        -0.001055     -0.000276     -0.001298
      5.19053      9.89148      9.67210         0.001515     -0.000937     -0.000359
      8.72274      6.34807     10.54402        -0.001294     -0.000820     -0.001555
      8.72119      9.90831      9.71707        -0.001641     -0.000610      0.001139
      5.18378      6.38520     10.33926         0.001108      0.000655      0.000428
      6.95424      0.52977      0.63285         0.000143     -0.000801      0.000692
      1.64612      3.50040      2.09550         0.000245     -0.003081      0.006745
      5.19376      6.87956      7.17482         0.000352     -0.000650     -0.002000
      6.96605      6.73857      3.23008         0.002491     -0.000713      0.002276
      1.63568      1.63757      7.38791         0.000452      0.001118     -0.000607
      3.40034      0.26587      0.98031         0.001444      0.009343     -0.004881
      5.17641      3.42366      2.09924        -0.000999     -0.000206      0.001738
      8.71021      7.05303      6.74999         0.000445     -0.000387     -0.000534
      3.40309      6.75613      3.25810        -0.002184      0.001021      0.001960
      5.19980      1.73992      7.38717        -0.003403      0.000868     -0.002618
 -----------------------------------------------------------------------------------
    total drift:                               -0.001420      0.000618     -0.001254
```

The levels, in eV, are:

```
on the mesh  k = 0.0000 0.5000 0.0000  highest filled 2.1057  lowest empty 5.2168
on the mesh  k = 0.0000 0.0000 0.5000  highest filled 1.8514  lowest empty 5.2062
```

The gap is 5.2062 − 2.1057 = 3.1005 eV.

Step 4:

```
point 1
DAV:  10    -0.311396290543E+03   -0.79964E-06   -0.12787E-05  2640   0.154E-02
   1 F= -.31139629E+03 E0= -.31139629E+03  d E =-.677650E-14
  in kB      -1.55431    -1.31600   -57.76662    -0.05077     0.05488     0.02590
  largest force 43.5 meV/Å
point 2
DAV:   8    -0.311401298306E+03   -0.41067E-07   -0.35915E-06  2120   0.119E-02
   1 F= -.31140130E+03 E0= -.31140130E+03  d E =-.756867E-36
  in kB      -1.99439    -2.40396   -59.50505     0.01809     0.01420     0.04529
  largest force 19.2 meV/Å
point 3
DAV:   7    -0.311401505690E+03    0.11373E-05   -0.88558E-06  2672   0.107E-02
   1 F= -.31140151E+03 E0= -.31140151E+03  d E =-.517777E-34
  in kB      -1.97343    -2.30136   -59.50153    -0.00629    -0.07661     0.00353
  largest force 11.2 meV/Å
point 4
DAV:   6    -0.311401668505E+03    0.20243E-05   -0.32173E-06  2048   0.113E-02
   1 F= -.31140167E+03 E0= -.31140167E+03  d E =-.338012E-33
  in kB      -1.96555    -2.30881   -59.30365     0.00800    -0.04302    -0.00533
  largest force 5.6 meV/Å
```

The last point's cell, positions and forces are:

```
  volume of cell :      666.38
      direct lattice vectors                 reciprocal lattice vectors
     7.053245443  0.001062045 -0.002962120     0.141776037 -0.029113299 -0.016789392
     1.773103734  8.577103414  0.099815750    -0.000027538  0.116870622 -0.023669405
     1.766766143  2.236522576 11.041052095     0.000038285 -0.001064370  0.090780556

 POSITION                                       TOTAL-FORCE (eV/Angst)
 -----------------------------------------------------------------------------------
      6.71548      6.54739      5.76101        -0.000038     -0.000021     -0.000087
      8.67697      7.84642      4.43803         0.000062      0.000050      0.000535
      6.86124      2.01993      2.65825         0.000130      0.000261      0.000366
      6.98783      7.99432      8.26173         0.000078     -0.000786      0.000008
      5.12577      9.07850      6.59786         0.000610      0.000091     -0.000063
      6.76761      4.33538      3.92483        -0.000157     -0.000167      0.000287
      5.16291      4.68393      6.51157        -0.000407      0.000743     -0.001141
      3.27916      2.86220      6.70873         0.000018      0.000174      0.000181
      7.09135      5.49776      7.94660        -0.000394     -0.000073     -0.000067
      1.61899      1.87171      4.65692        -0.000032      0.000217      0.001336
      7.06080      2.93134      6.82210        -0.000123      0.000163     -0.001019
      1.67278      5.71841      2.41245        -0.000130     -0.000018     -0.000464
      1.72040      1.78549      0.50859         0.000427      0.000528      0.000165
      3.24531      8.37591      2.14071         0.000443      0.000506      0.001060
      3.23310      5.47352      7.94239         0.000468     -0.000463      0.000307
      3.60827      6.55695      5.78027         0.000001     -0.000542     -0.000206
      3.43661      2.04430      2.66635         0.000062     -0.000174      0.000216
      3.34521      7.96645      8.30321        -0.000030     -0.000202      0.000042
      8.73139      9.23351      6.60261        -0.000729      0.000085     -0.000057
      3.57733      4.35989      3.93597        -0.000049     -0.000185      0.000659
      8.69259      5.12111      5.73834        -0.000034      0.000228     -0.000266
      5.16428      1.81409      4.91575         0.000100      0.000710     -0.000025
      8.69416      3.73527      9.45605        -0.000150     -0.000007     -0.000337
      5.18608      8.06300      3.89891        -0.000039      0.000204     -0.000588
      5.15811      3.79142      9.15895         0.000197      0.000151      0.000022
      5.13805      5.99862      2.14232        -0.000249     -0.000314      0.001074
      5.07602      1.79289      0.49028         0.000560      0.000473      0.000421
      7.09529      8.32199      2.10234         0.000102      0.000391      0.000733
      6.90921      1.16466      4.52009        -0.000659     -0.000780     -0.000602
      6.91507      4.56415      5.98686         0.001149     -0.000381      0.000134
      6.97347      8.07665     10.22067         0.000373      0.001797      0.000034
      6.91591      4.66246      9.70845         0.000331     -0.000025      0.000614
      3.39611      1.17142      4.59851         0.000616     -0.000721     -0.001119
      3.41603      4.56094      5.98004        -0.001138     -0.000115      0.000404
      3.37427      8.07918     10.25825        -0.000165      0.000098     -0.000090
      3.40776      4.68289      9.73181        -0.000248      0.000711      0.000474
      5.18883      9.85710     10.04105        -0.002900     -0.000663     -0.001324
      8.70967      6.38865     10.99946         0.000028     -0.000124     -0.000037
      8.68285      9.88396     10.04879         0.002183     -0.000011     -0.000748
      5.17246      6.39526     10.72557         0.000055     -0.000329      0.000777
      6.92102      0.48003      0.64096         0.000394      0.000289     -0.002580
      1.61992      3.41680      2.23899        -0.001044     -0.003598      0.004216
      5.16652      6.83308      7.46501        -0.000508      0.000212      0.000643
      6.94212      6.65965      3.46383        -0.001537     -0.000121      0.000423
      1.63844      1.69626      7.73551         0.000118      0.001346      0.001254
      3.39985      0.27059      0.91513         0.000505     -0.002690     -0.000019
      5.14451      3.53398      2.13201        -0.001242      0.003156     -0.003700
      8.68848      7.02111      7.03467         0.000933     -0.001715      0.000917
      3.39656      6.69477      3.50008         0.001153     -0.001728      0.000099
      5.16926      1.83761      7.65096         0.000903      0.003368     -0.002862
 -----------------------------------------------------------------------------------
    total drift:                                0.000341      0.001712     -0.008511
```

The levels, in eV, are:

```
on the mesh  k = 0.0000 0.5000 0.0000  highest filled 2.0060  lowest empty 5.1064
on the mesh  k = 0.0000 0.5000 0.5000  highest filled 2.0037  lowest empty 5.0788
```

The gap is 5.0788 − 2.0060 = 3.0728 eV.

Step 5:

```
point 1
DAV:  10    -0.310374585290E+03    0.86313E-06   -0.62236E-06  2272   0.114E-02
   1 F= -.31037459E+03 E0= -.31037459E+03  d E =-.731532E-18
  in kB      -1.32983    -1.64552   -66.96622    -0.07199    -0.26339    -0.07808
  largest force 41.2 meV/Å
point 2
DAV:   8    -0.310379611576E+03   -0.11657E-05   -0.61310E-06  2440   0.141E-02
   1 F= -.31037961E+03 E0= -.31037961E+03  d E =-.240754E-35
  in kB      -1.92713    -2.38977   -68.06601     0.04352     0.08276     0.02089
  largest force 16.0 meV/Å
point 3
DAV:   9    -0.310379870728E+03   -0.13422E-06   -0.51453E-06  2312   0.935E-03
   1 F= -.31037987E+03 E0= -.31037987E+03  d E =-.726764E-34
  in kB      -2.07233    -2.34081   -68.14532     0.01011     0.06404    -0.00459
  largest force 16.6 meV/Å
point 4
DAV:   8    -0.310380349916E+03    0.37098E-06   -0.39837E-06  1968   0.822E-03
   1 F= -.31038035E+03 E0= -.31038035E+03  d E =-.800960E-32
  in kB      -1.99861    -2.26747   -67.97488     0.02280    -0.05913    -0.01332
  largest force 5.8 meV/Å
```

The last point's cell, positions and forces are:

```
  volume of cell :      683.15
      direct lattice vectors                 reciprocal lattice vectors
     7.033898660  0.007612136 -0.004627094     0.142190098 -0.029514514 -0.015977596
     1.776272734  8.480313380  0.142453438    -0.000143397  0.118341581 -0.023298711
     1.761476796  2.264734675 11.492468089     0.000059026 -0.001478771  0.087295874

 POSITION                                       TOTAL-FORCE (eV/Angst)
 -----------------------------------------------------------------------------------
      6.69825      6.51570      6.04137         0.000271      0.001224      0.000563
      8.64709      7.84125      4.57961         0.000899      0.000087     -0.000317
      6.79776      2.01441      2.77334         0.000179     -0.000766      0.000966
      6.97643      7.97939      8.58993         0.000265     -0.000058      0.000731
      5.08840      9.00171      6.89076        -0.000790      0.000264     -0.001062
      6.76811      4.28720      4.20340        -0.000397     -0.000213      0.000430
      5.15546      4.60993      6.84317        -0.000203      0.001117      0.001104
      3.25415      2.86317      7.00188         0.000627      0.000165      0.000674
      7.07456      5.48145      8.32564         0.000267      0.000502      0.000666
      1.62155      1.89514      4.74657        -0.002205     -0.001307      0.003179
      7.06524      2.93595      7.10045         0.000128     -0.000571      0.000171
      1.69139      5.59412      2.68431        -0.001831      0.001140     -0.001010
      1.71521      1.76541      0.52025        -0.000194      0.002389      0.000413
      3.26624      8.18559      2.16407        -0.000005      0.001726     -0.000163
      3.22976      5.45368      8.32217         0.000189      0.000634      0.000555
      3.60324      6.52669      6.06989        -0.000226      0.000015      0.000441
      3.44036      2.06075      2.72542        -0.000721     -0.000837      0.000823
      3.34145      7.92644      8.67178         0.000345     -0.000479      0.000403
      8.74128      9.16284      6.87078         0.001462      0.000302     -0.001198
      3.59171      4.32658      4.23662         0.000198     -0.000629     -0.000873
      8.67588      5.09038      6.09499         0.000135     -0.000170      0.001119
      5.13517      1.83602      5.15069         0.001711      0.000161     -0.001156
      8.67228      3.80416      9.92121         0.000291     -0.000452      0.000098
      5.19112      8.01240      4.13280        -0.000681      0.000212     -0.000210
      5.13676      3.83392      9.52210         0.000721      0.000028      0.001837
      5.11703      5.87554      2.41771         0.000160      0.000360      0.000355
      5.06345      1.76994      0.48592        -0.000050      0.001303     -0.001099
      7.05978      8.09809      2.09056         0.000443     -0.000444     -0.001488
      6.87754      1.22866      4.73896         0.000489      0.000627      0.000043
      6.89828      4.54561      6.22834        -0.001145      0.001147     -0.000368
      6.97175      8.04947     10.53679         0.001140     -0.000840     -0.000260
      6.88394      4.64879     10.12180         0.002367      0.003422      0.000933
      3.38626      1.18736      4.83570        -0.001135      0.000128     -0.000321
      3.41901      4.53568      6.22521         0.000189      0.000406     -0.001497
      3.37738      8.05122     10.62727        -0.000050      0.000135     -0.001925
      3.40139      4.69259     10.16228        -0.002262      0.002528      0.000878
      5.18726      9.83768     10.42751        -0.002074     -0.003376      0.000380
      8.70076      6.44337     11.50699         0.001723     -0.000451      0.000981
      8.66683      9.87743     10.40679         0.001965     -0.003178      0.001752
      5.17941      6.39341     11.12745        -0.001203      0.002514      0.003018
      6.90026      0.44926      0.62596        -0.000786     -0.000377      0.000152
      1.58987      3.34785      2.34825        -0.000425     -0.005545      0.000141
      5.15502      6.77046      7.79838        -0.000070      0.000105     -0.000997
      6.92847      6.59794      3.66061         0.002051      0.001314     -0.000020
      1.63920      1.72135      8.05914        -0.001745     -0.000391     -0.004292
      3.38981      0.24213      0.89207         0.000012      0.003348     -0.001418
      5.11452      3.53546      2.14904        -0.000667     -0.003050     -0.004882
      8.67287      6.96575      7.37103        -0.001186     -0.004561      0.002768
      3.39781      6.64260      3.72284         0.002059      0.003084      0.000182
      5.15894      1.92798      7.94926        -0.000235     -0.002694     -0.001200
 -----------------------------------------------------------------------------------
    total drift:                               -0.000660      0.001406      0.000162
```

The levels, in eV, are:

```
on the mesh  k = 0.0000 0.5000 0.5000  highest filled 1.9344  lowest empty 4.8891
```

The gap is 4.8891 − 1.9344 = 2.9547 eV.

Step 6:

```
point 1
DAV:  10    -0.309064711020E+03    0.12707E-05   -0.96716E-06  2328   0.807E-03
   1 F= -.30906471E+03 E0= -.30906471E+03  d E =-.443707E-34
  in kB      -9.32444   -10.72895   -88.91030     0.00837     1.56676     0.08871
  largest force 192.7 meV/Å
point 2
DAV:  11    -0.309224862451E+03    0.41354E-06   -0.26963E-06  1904   0.906E-03
   1 F= -.30922486E+03 E0= -.30922486E+03  d E =-.542992E-16
  in kB      -2.38282    -4.66486   -73.67743     0.06966     0.76644    -0.09496
  largest force 142.3 meV/Å
point 3
DAV:  10    -0.309273302929E+03   -0.49886E-07   -0.73978E-06  2224   0.944E-03
   1 F= -.30927330E+03 E0= -.30927330E+03  d E =-.252873E-20
  in kB      -0.48332    -2.00472   -67.06527     0.01263    -0.72733     0.00907
  largest force 116.7 meV/Å
point 4
DAV:  10    -0.309298130396E+03   -0.18038E-06   -0.75273E-06  2616   0.941E-03
   1 F= -.30929813E+03 E0= -.30929813E+03  d E =-.982273E-22
  in kB      -1.30009    -1.52958   -60.36826    -0.11656    -0.61923     0.20262
  largest force 120.5 meV/Å
point 5
DAV:   9    -0.309296384554E+03    0.14561E-05   -0.10907E-05  2768   0.160E-02
   1 F= -.30929638E+03 E0= -.30929638E+03  d E =-.296894E-20
  in kB      -2.12477    -1.57301   -58.30296    -0.29214    -0.29125     0.03337
  largest force 205.2 meV/Å
point 6
DAV:   9    -0.309306974306E+03   -0.11204E-05   -0.99320E-06  2696   0.124E-02
   1 F= -.30930697E+03 E0= -.30930697E+03  d E =-.137292E-17
  in kB      -1.81655    -1.97064   -62.33501    -0.05821    -0.41779     0.07000
  largest force 140.3 meV/Å
point 7
DAV:   8    -0.309314291461E+03    0.18830E-05   -0.34902E-06  2032   0.120E-02
   1 F= -.30931429E+03 E0= -.30931429E+03  d E =-.824820E-19
  in kB      -2.40707    -2.56675   -61.20134    -0.11021    -0.68690     0.03468
  largest force 146.9 meV/Å
point 8
DAV:   9    -0.309327168981E+03    0.35778E-06   -0.80049E-06  2480   0.107E-02
   1 F= -.30932717E+03 E0= -.30932717E+03  d E =-.832854E-23
  in kB      -1.99207    -1.93058   -59.13856    -0.23609    -0.43049     0.19902
  largest force 64.8 meV/Å
point 9
DAV:  11    -0.309341692546E+03   -0.92553E-06   -0.68211E-06  2232   0.905E-03
   1 F= -.30934169E+03 E0= -.30934169E+03  d E =-.129056E-28
  in kB      -1.84894    -1.40087   -56.10155     0.17257     0.57367    -0.33140
  largest force 150.0 meV/Å
point 10
DAV:  10    -0.309380711669E+03   -0.29722E-06   -0.42534E-06  2008   0.983E-03
   1 F= -.30938071E+03 E0= -.30938071E+03  d E =-.448007E-30
  in kB      -1.89828    -2.39029   -54.09937     0.61713     0.41979    -0.50649
  largest force 251.7 meV/Å
point 11
DAV:   8    -0.309426076638E+03    0.43719E-06   -0.13541E-05  2856   0.172E-02
   1 F= -.30942608E+03 E0= -.30942608E+03  d E =-.384767E-26
  in kB      -1.41069    -3.70227   -53.09604     0.73684    -1.16512    -0.42094
  largest force 240.8 meV/Å
point 12
DAV:  10    -0.309464740833E+03   -0.20982E-07   -0.38204E-06  1992   0.906E-03
   1 F= -.30946474E+03 E0= -.30946474E+03  d E =-.545227E-33
  in kB      -1.59478    -4.36480   -50.88401     0.70563    -0.53768    -0.20050
  largest force 296.8 meV/Å
point 13
DAV:   9    -0.309513125542E+03   -0.65687E-06   -0.95512E-06  2656   0.115E-02
   1 F= -.30951313E+03 E0= -.30951313E+03  d E =-.793059E-33
  in kB      -1.90157    -4.60237   -48.42906     0.59948    -0.24730     0.14510
  largest force 176.7 meV/Å
point 14
DAV:  10    -0.309318822215E+03    0.46315E-06   -0.45634E-06  2336   0.998E-03
   1 F= -.30931882E+03 E0= -.30931882E+03  d E =-.565019E-32
  in kB      -1.30896    -1.40685   -46.36021    -2.27488    -1.41270     0.86113
  largest force 776.4 meV/Å
point 15
DAV:  11    -0.309555301932E+03   -0.66855E-06   -0.72157E-06  2328   0.844E-03
   1 F= -.30955530E+03 E0= -.30955530E+03  d E =-.283439E-34
  in kB      -1.40096    -3.90915   -47.56195     0.18158     0.20138    -0.09250
  largest force 66.4 meV/Å
point 16
DAV:   9    -0.309573523208E+03    0.18096E-05   -0.39848E-06  2144   0.131E-02
   1 F= -.30957352E+03 E0= -.30957352E+03  d E =-.462860E-34
  in kB      -0.95657    -2.51477   -45.96142    -0.14227     0.21611     0.24060
  largest force 118.2 meV/Å
point 17
DAV:   9    -0.309574939105E+03   -0.21547E-06   -0.13293E-05  2808   0.126E-02
   1 F= -.30957494E+03 E0= -.30957494E+03  d E =-.296960E-33
  in kB      -1.42404    -2.08261   -42.87960    -0.07738    -0.33053    -0.39638
  largest force 155.8 meV/Å
point 18
DAV:   8    -0.309581663369E+03   -0.14645E-05   -0.71840E-06  2592   0.122E-02
   1 F= -.30958166E+03 E0= -.30958166E+03  d E =-.468182E-34
  in kB      -1.60191    -2.02164   -44.83201     0.06318     0.82931     0.02400
  largest force 48.5 meV/Å
```

The last point's cell, positions and forces are:

```
  volume of cell :      707.71
      direct lattice vectors                 reciprocal lattice vectors
     7.101931789 -0.003419493 -0.002813682     0.140785956 -0.030016884 -0.016028947
     1.780200869  8.364099788 -0.027259066     0.000049636  0.119483097 -0.019923309
     1.778629667  1.984503911 11.905801015     0.000033385  0.000266470  0.083943265

 POSITION                                       TOTAL-FORCE (eV/Angst)
 -----------------------------------------------------------------------------------
      6.98537      6.34845      6.30682        -0.001387     -0.001944      0.006652
      8.75091      7.80251      4.44099         0.002730      0.000191     -0.008429
      6.97102      2.25167      2.16520        -0.008018      0.026672      0.016792
      6.97491      7.64409      8.85598         0.001271     -0.005654      0.006155
      5.21169      8.64009      7.37406        -0.014758      0.015498     -0.043510
      6.98849      4.30359      4.40775        -0.001045     -0.003084      0.010266
      5.20062      4.52585      6.82570        -0.009303     -0.005113     -0.006236
      3.42959      2.55124      7.11534        -0.006079     -0.001593     -0.012429
      6.96912      5.14368      8.58206         0.000634     -0.010597      0.012831
      1.63849      1.43213      5.61527         0.031308      0.005478     -0.003150
      6.96217      2.54515      7.10645         0.003188      0.010035      0.000605
      1.64740      5.69038      2.49259        -0.000719      0.004788     -0.001092
      1.64305      1.76934      0.24830        -0.000174      0.003450      0.015203
      3.42370      8.05082      2.01751         0.004045      0.003385     -0.000669
      3.42946      5.14496      8.57934        -0.003656     -0.018331      0.028281
      3.41221      6.35254      6.31457         0.003910     -0.001721     -0.000460
      3.41488      2.25959      2.17611         0.002381      0.007451     -0.001647
      3.42730      7.64865      8.85101        -0.004159     -0.000281      0.019991
      8.74372      8.63377      7.36678         0.002741     -0.004075      0.012530
      3.40849      4.30377      4.41914         0.000244     -0.001930      0.015985
      8.74927      4.49662      6.85748        -0.021220     -0.000343     -0.006228
      5.19445      1.43457      5.58160         0.002599      0.001585      0.005992
      8.74885      3.50843      9.76371         0.002846      0.011779      0.011134
      5.19832      7.80386      4.44790        -0.006006      0.003201      0.005409
      5.19515      3.50184      9.77758         0.004355      0.003651     -0.001400
      5.19636      5.67712      2.49968         0.002468      0.000278     -0.002572
      5.19401      1.76587      0.24479        -0.001312     -0.004789     -0.001288
      6.97137      8.05267      2.01410        -0.003546      0.001130     -0.001622
      8.74731      9.25380      5.60777        -0.007348     -0.003676     -0.006263
      6.97624      4.32521      6.32255         0.001246      0.003518     -0.012107
      6.97688      7.77156     10.73204         0.004531     -0.003778     -0.008160
      6.96962      4.27327     10.29983         0.000466      0.007111     -0.005891
      5.19964      9.26826      5.60492        -0.007476     -0.023247      0.020553
      3.41841      4.33044      6.33618         0.023523      0.005505     -0.031487
      3.42790      7.77448     10.73159        -0.003160     -0.003556     -0.023038
      3.42487      4.27597     10.30775        -0.001434      0.020985     -0.037797
      5.20171      9.56317     10.61871        -0.007213      0.006160     -0.016134
      8.75322      6.12066     11.37701        -0.002952      0.003755     -0.010261
      8.75399      9.56169     10.61110         0.000004      0.003585     -0.001643
      5.20314      6.12288     11.37558        -0.020592     -0.010968      0.014282
      6.96926      0.39359      0.76962         0.001626     -0.014836     -0.007912
      1.64041      3.51112      1.74176         0.012065     -0.031703     -0.003543
      5.19995      6.46610      7.98472         0.001526      0.000008      0.018860
      6.97436      6.55848      3.72498         0.000956     -0.001206      0.004474
      1.64419      1.62097      8.35480        -0.000240     -0.032626     -0.018138
      3.41571      0.39432      0.76275         0.004048      0.011061      0.009907
      5.19266      3.49928      1.72623         0.007558     -0.002668      0.013850
      8.74951      6.45772      7.99609         0.005604      0.006315      0.006340
      3.42308      6.55635      3.73030        -0.006025     -0.001012      0.003434
      5.19446      1.59655      8.35396         0.009946      0.022155      0.013583
 -----------------------------------------------------------------------------------
    total drift:                               -0.002668      0.003337      0.015437
```

The levels, in eV, are:

```
on the mesh  k = 0.0000 0.5000 0.5000  highest filled 1.7136  lowest empty 4.7012
on the mesh  k = 0.0000 0.0000 0.5000  highest filled 1.1372  lowest empty 4.6641
```

The gap is 4.6641 − 1.7136 = 2.9505 eV.

The table follows the longest of each kind of bond that the unstrained crystal has, which are the contacts within 1.2 times an atom's nearest distance and under 1 Å longer than the sum of the covalent radii, or else under 1.1 times that sum, counting only a cation's distances to anions. Together, the steps are:

| strain (%) | stress (GPa) | energy (meV/atom) | volume (Å³/atom) | space group | gap on the mesh (eV) | longest Ca–H (Å) | longest Ca–S (Å) | longest Mg–H (Å) | longest Mg–S (Å) |
| --- | --- | --- | --- | --- | --- | --- | --- | --- | --- |
| 0.00 | 0.000 | 0.00 | 12.192 | P1 | 3.114 | 2.488 | 3.026 | 2.190 | 2.628 |
| 4.00 | 2.612 | 4.24 | 12.476 | P1 | 3.165 | 2.502 | 3.034 | 2.133 | 2.640 |
| 8.16 | 4.319 | 15.20 | 12.739 | P1 | 3.186 | 2.719 | 3.101 | 2.235 | 2.667 |
| 12.48 | 5.127 | 30.28 | 13.008 | P1 | 3.100 | 3.084 | 3.203 | 2.801 | 2.750 |
| 16.99 | 5.718 | 47.60 | 13.328 | P1 | 3.073 | 3.084 | 3.290 | 3.297 | 2.755 |
| 21.67 | 6.591 | 68.03 | 13.663 | P1 | 2.955 | 3.317 | 3.364 | 3.595 | 2.805 |
| 26.50 | 4.284 | 84.00 | 14.154 | P1 | 2.950 | 3.833 | 3.408 | 4.187 | 2.777 |

At step 6 the atoms were still moving when the relaxation stopped, with a force of 48 meV/Å, so that row is no relaxed state. In the relaxed steps the other five stresses stay within 0.020 GPa of the unstrained cell's. The first step's rise in stress over its strain is 65.3 GPa, where the elastic tensor, calculated separately, gives 80.6 for a very small one. The work of a step is the mean of stress times volume at its two ends, times its logarithmic strain, summed over the components. Up to step 5 that comes to 67.5 meV per atom, against a rise in energy of 68.0.

The stress was at its highest in the last relaxed step, and the next step did not settle, so that stress, 6.59 GPa at a strain of 21.7%, is only a lower bound on this path's strength. By the last relaxed step a new bond has formed, Ca–H, from 2.79 Å at rest to 2.26, so the structure is rearranging and not only stretching. A contact that was no bond at rest counts as a new one once it comes from beyond 1.25 to within 1.15 times its atom's nearest distance at rest, or from beyond 1.5 to within 1.2, if it is then under 1 Å longer than the sum of the covalent radii.

### The shear on (0 0 −1) along [1 0 0]

In Cartesian axes the plane's normal is (0.00, 0.00, -1.00), and the side that it faces slides along (1.00, 0.00, 0.00). Each step adds a strain of 5.3% to the last cell.

Step 1:

```
point 1
DAV:  11    -0.313584923598E+03    0.10304E-05   -0.15993E-06  1728   0.845E-03
   1 F= -.31358492E+03 E0= -.31358492E+03  d E =-.719259E-35
  in kB      -1.95745    -2.76667    -2.24842    -0.51104     0.18882    19.25861
  largest force 26.3 meV/Å
point 2
DAV:   7    -0.313586017164E+03   -0.20874E-06   -0.18084E-05  2968   0.158E-02
   1 F= -.31358602E+03 E0= -.31358602E+03  d E =-.360850E-29
  in kB      -2.13096    -2.39365    -2.31975     0.07276    -0.05597    19.22468
  largest force 7.3 meV/Å
```

The last point's cell, positions and forces are:

```
  volume of cell :      610.18
      direct lattice vectors                 reciprocal lattice vectors
     7.280490688  0.008969502  0.000054450     0.137388488 -0.028420442 -0.012732662
     1.839900599  8.891371589  0.006632346    -0.000138423  0.112516810 -0.026247617
     1.329346388  2.201464169  9.430102249    -0.000000696 -0.000078971  0.106061923

 POSITION                                       TOTAL-FORCE (eV/Angst)
 -----------------------------------------------------------------------------------
      6.60921      6.72732      4.66841        -0.002046      0.000800     -0.000659
      8.76870      7.67712      3.77733         0.001135     -0.000105      0.000174
      7.01742      2.23640      2.29799         0.000657      0.000170      0.000092
      6.81687      8.21939      7.05062         0.000035      0.000417      0.000537
      5.00096      9.32811      5.60034        -0.000227      0.000212      0.000041
      6.91171      4.56155      3.10490        -0.001011     -0.000033      0.000826
      5.04142      4.85943      5.36840         0.000199     -0.000381      0.002247
      3.16445      2.94506      5.87218        -0.001691      0.005157     -0.004958
      6.90674      5.73830      6.65570         0.001499      0.000433      0.001591
      1.45812      1.96509      4.19011         0.001913      0.000415     -0.000499
      6.86004      3.14744      6.16386         0.000039     -0.000127     -0.001053
      1.65796      5.96608      1.57989        -0.000362      0.000309     -0.000411
      1.73645      1.85331      0.50332        -0.001214     -0.000054     -0.000617
      2.92438      9.08961      2.39416        -0.000040     -0.001781      0.001739
      3.04914      5.67344      6.66348         0.000429      0.000175     -0.001131
      3.48061      6.70635      4.72260        -0.003374     -0.003846     -0.000248
      3.38397      2.16129      2.28527         0.000863      0.000086      0.000235
      3.11943      8.20074      7.06672         0.000006      0.000253      0.000037
      8.71062      9.49820      5.57041         0.001127     -0.001419     -0.000739
      3.40618      4.53135      3.11274         0.001483     -0.001083      0.000988
      8.68723      5.10518      4.84952         0.000521     -0.000669      0.000504
      5.07088      1.84372      4.21617        -0.001914     -0.000493     -0.000464
      8.62512      3.65826      7.91873         0.000490     -0.000607      0.001105
      5.23512      8.37785      2.77342        -0.000985     -0.000417     -0.002491
      4.86787      3.61841      7.94131        -0.000099     -0.000377     -0.000504
      5.26300      5.93271      1.59254        -0.000570     -0.000446     -0.001187
      5.31898      1.86117      0.38058        -0.000817      0.000503     -0.000475
      7.48677      9.12405      2.20623        -0.000069     -0.000461      0.000358
      8.75930      9.72389      3.64180        -0.000137     -0.000439     -0.000104
      6.84066      4.70869      5.00144        -0.001795      0.001708     -0.001210
      6.72362      8.17196      9.00033        -0.001160     -0.000632     -0.000758
      6.71635      4.60008      8.05000        -0.000427      0.002464     -0.000212
      3.23962      1.13870      3.85919         0.001137      0.004230     -0.003055
      3.24746      4.67044      5.02583         0.000115     -0.001182      0.001571
      3.04977      8.16644      9.00730         0.000718     -0.000331     -0.000188
      3.06977      4.74764      8.21746         0.000577     -0.001430     -0.001477
      4.90456      9.96185      8.92122        -0.001776     -0.000976      0.006485
      8.51245      6.38084      9.23156        -0.001252      0.001718      0.000195
      8.53799      9.97495      8.89007         0.000169     -0.000799      0.001094
      4.87463      6.38305      9.13544         0.001993     -0.000945      0.000826
      7.15856      0.69226      0.61321        -0.000157     -0.000456      0.000337
      1.55294      3.55379      2.06630         0.000358      0.001495      0.000728
      5.00072      7.06182      6.28084         0.000573      0.001551     -0.000288
      7.08986      6.92689      2.50128         0.001038     -0.001711     -0.000094
      1.35416      1.68049      6.58127         0.003089     -0.000354      0.001843
      3.55565      0.59343      0.71162         0.000161      0.000800      0.001041
      5.23151      3.54649      1.95166         0.000756     -0.001518     -0.001041
      8.64845      7.17610      5.98946        -0.000751     -0.000300     -0.000844
      3.42290      6.94218      2.54657         0.000936      0.000100     -0.000034
      5.00887      1.70323      6.57394        -0.000142      0.000374      0.000145
 -----------------------------------------------------------------------------------
    total drift:                                0.000486     -0.000947     -0.002401
```

The levels, in eV, are:

```
on the mesh  k = 0.0000 0.5000 0.0000  highest filled 2.6306  lowest empty 5.8113
on the mesh  k = 0.0000 0.0000 0.0000  highest filled 2.4056  lowest empty 5.7114
```

The gap is 5.7114 − 2.6306 = 3.0808 eV.

Step 2:

```
point 1
DAV:  11    -0.313015601911E+03    0.98535E-06   -0.17085E-06  1728   0.852E-03
   1 F= -.31301560E+03 E0= -.31301560E+03  d E =-.779304E-14
  in kB      -1.94201    -2.77919    -2.27292    -0.21261    -0.01757    35.92875
  largest force 65.5 meV/Å
point 2
DAV:   8    -0.313018407003E+03    0.71734E-06   -0.48997E-06  2096   0.101E-02
   1 F= -.31301841E+03 E0= -.31301841E+03  d E =-.732184E-33
  in kB      -2.14061    -2.59770    -2.15730     0.04518    -0.04527    36.10125
  largest force 37.0 meV/Å
point 3
DAV:   6    -0.313018602392E+03    0.52314E-06   -0.35080E-06  2056   0.982E-03
   1 F= -.31301860E+03 E0= -.31301860E+03  d E =-.395497E-31
  in kB      -2.07942    -2.60387    -2.07719     0.03303    -0.02521    36.07497
  largest force 28.6 meV/Å
point 4
DAV:   7    -0.313018573156E+03    0.10897E-05   -0.11421E-05  2696   0.131E-02
   1 F= -.31301857E+03 E0= -.31301857E+03  d E =-.151202E-30
  in kB      -1.95377    -2.63847    -2.21746     0.03579    -0.04296    36.03915
  largest force 17.6 meV/Å
point 5
DAV:   6    -0.313018876612E+03    0.14907E-05   -0.23834E-06  1872   0.124E-02
   1 F= -.31301888E+03 E0= -.31301888E+03  d E =-.153110E-29
  in kB      -2.06357    -2.55835    -2.24427     0.02226    -0.04601    36.06268
  largest force 13.4 meV/Å
point 6
DAV:   5    -0.313018891837E+03   -0.62289E-06   -0.42646E-06  1808   0.744E-03
   1 F= -.31301889E+03 E0= -.31301889E+03  d E =-.317677E-29
  in kB      -2.05274    -2.51801    -2.25434     0.02247    -0.03872    36.06741
  largest force 9.9 meV/Å
```

The last point's cell, positions and forces are:

```
  volume of cell :      611.73
      direct lattice vectors                 reciprocal lattice vectors
     7.260381489  0.012699304  0.000081129     0.137783581 -0.028421380 -0.005300939
     1.838897117  8.908520550  0.033462115    -0.000196292  0.112392143 -0.026500318
     0.825205568  2.234269416  9.469786084    -0.000000487 -0.000396902  0.105692692

 POSITION                                       TOTAL-FORCE (eV/Angst)
 -----------------------------------------------------------------------------------
      6.26067      6.73813      4.65570        -0.000002     -0.000110      0.000076
      8.51801      7.74329      3.84701        -0.000167      0.000004     -0.000025
      6.87686      2.22680      2.31266         0.000111     -0.000263      0.000040
      6.40617      8.28180      7.09323         0.000751      0.000010     -0.000615
      4.64107      9.36701      5.60390         0.000419     -0.000104     -0.000521
      6.69957      4.54893      3.14495         0.000102     -0.000090      0.000108
      4.71308      4.88404      5.47118        -0.000029     -0.000106     -0.000057
      2.81727      3.03709      6.03197         0.000442      0.000417     -0.000276
      6.55047      5.77786      6.68890         0.000422     -0.000059     -0.000579
      1.26460      2.10550      4.19463         0.000500     -0.000217      0.000154
      6.51859      3.14709      6.11555        -0.000293     -0.000139      0.000226
      1.61871      5.97184      1.61592        -0.000424     -0.000094      0.000812
      1.73744      1.84825      0.50259        -0.000080     -0.000531      0.000039
      2.85724      9.11995      2.58232        -0.000413     -0.000028      0.000384
      2.64199      5.71984      6.70407         0.000110     -0.000020     -0.000126
      3.18532      6.72532      4.75470         0.000381     -0.000317     -0.000062
      3.24464      2.15361      2.26996         0.000243     -0.000617      0.000464
      2.73773      8.24856      7.12200        -0.000018      0.000160     -0.000605
      8.41752      9.55298      5.60768         0.000230     -0.000143     -0.000078
      3.24540      4.53361      3.16864        -0.000014      0.000092      0.000770
      8.36239      5.18853      4.84122         0.000051     -0.000021      0.000383
      4.77938      1.80666      4.21165        -0.000243      0.000200     -0.000286
      8.14717      3.69894      7.98359         0.000035      0.000130      0.000051
      5.15274      8.37515      2.75229         0.000508      0.000679     -0.000302
      4.47201      3.65420      7.97684         0.000519      0.000344     -0.000304
      5.18744      5.92241      1.60740         0.000110     -0.000100      0.000213
      5.33521      1.87814      0.39481        -0.000015      0.000040     -0.000032
      7.38417      9.12434      2.17606        -0.000060     -0.000221      0.000059
      8.51048      9.75124      3.69031        -0.000258     -0.000070     -0.000305
      6.51609      4.74064      5.03472        -0.000029      0.000028      0.000018
      6.23818      8.22864      9.05389         0.000063     -0.000220      0.000237
      6.27440      4.69849      8.12497        -0.000024     -0.000361      0.000002
      2.92588      1.08168      3.79598        -0.000270     -0.000985     -0.000075
      2.92655      4.70150      5.07760         0.000233     -0.000001      0.000140
      2.58285      8.20611      9.06224         0.000054     -0.000075      0.000013
      2.60448      4.77077      8.24966         0.000306     -0.000341      0.000137
      4.42621     10.01034      9.03635        -0.002099     -0.009420      0.001144
      8.01080      6.43353      9.29004        -0.000223      0.000031      0.001476
      8.06651     10.01527      8.94064         0.001267      0.000280     -0.000323
      4.39730      6.41971      9.15281         0.000886      0.009789     -0.001322
      7.14765      0.68263      0.64147         0.000145      0.001988     -0.001044
      1.42865      3.54716      2.11252        -0.002121      0.000553      0.002470
      4.63479      7.09714      6.32655        -0.000630     -0.000689      0.000061
      6.99150      6.90722      2.52269        -0.000812      0.001263      0.001441
      1.02190      1.72844      6.61128         0.000165     -0.002769      0.001575
      3.59351      0.59827      0.69080        -0.002084     -0.000103     -0.000041
      5.10082      3.54015      1.96724        -0.000413      0.002588     -0.001176
      8.28286      7.23292      6.02136         0.002355      0.000074     -0.003815
      3.37162      6.93740      2.59100        -0.000979      0.001544      0.000679
      4.66563      1.75574      6.56665         0.001295     -0.001997     -0.001202
 -----------------------------------------------------------------------------------
    total drift:                               -0.002935      0.004818     -0.000847
```

The levels, in eV, are:

```
on the mesh  k = 0.0000 0.5000 0.0000  highest filled 2.5925  lowest empty 5.7338
on the mesh  k = 0.0000 0.0000 0.0000  highest filled 2.3617  lowest empty 5.6270
```

The gap is 5.6270 − 2.5925 = 3.0345 eV.

Step 3:

```
point 1
DAV:  11    -0.312041197767E+03    0.13601E-05   -0.15946E-06  1728   0.846E-03
   1 F= -.31204120E+03 E0= -.31204120E+03  d E =-.194863E-34
  in kB      -2.50462    -0.75918     3.98611     0.07281     1.34731    59.94078
  largest force 279.8 meV/Å
point 2
DAV:  10    -0.312143448917E+03   -0.22373E-05   -0.15453E-05  3032   0.142E-02
   1 F= -.31214345E+03 E0= -.31214345E+03  d E =-.503007E-16
  in kB      -2.02756    -2.59590    -0.60852     0.11505     0.66582    51.09194
  largest force 73.6 meV/Å
point 3
DAV:   8    -0.312163776272E+03   -0.19157E-05   -0.14337E-05  2928   0.168E-02
   1 F= -.31216378E+03 E0= -.31216378E+03  d E =-.398607E-27
  in kB      -2.31134    -1.35141    -3.56202     0.16769    -0.04291    47.34532
  largest force 155.6 meV/Å
point 4
DAV:   9    -0.312186850466E+03    0.78408E-06   -0.53507E-06  2248   0.119E-02
   1 F= -.31218685E+03 E0= -.31218685E+03  d E =-.130177E-33
  in kB      -1.66088    -2.99593    -4.02877     0.30782    -0.45048    44.19890
  largest force 146.5 meV/Å
point 5
DAV:   9    -0.312223173903E+03    0.27432E-07   -0.30861E-06  1960   0.993E-03
   1 F= -.31222317E+03 E0= -.31222317E+03  d E =-.557937E-30
  in kB      -1.95124    -3.13278    -4.42603     0.37780    -0.46975    42.92469
  largest force 149.0 meV/Å
point 6
DAV:   9    -0.312265311143E+03   -0.32858E-06   -0.30579E-06  2104   0.821E-03
   1 F= -.31226531E+03 E0= -.31226531E+03  d E =-.590830E-32
  in kB      -2.02450    -2.40768    -3.16542     0.40802     0.12628    43.28056
  largest force 148.7 meV/Å
point 7
DAV:   9    -0.312307498341E+03   -0.19166E-06   -0.33457E-06  2040   0.876E-03
   1 F= -.31230750E+03 E0= -.31230750E+03  d E =-.370388E-39
  in kB      -1.94149    -1.99434    -2.42100     0.32503     0.33601    43.18354
  largest force 126.4 meV/Å
point 8
DAV:   9    -0.312349662089E+03   -0.82606E-06   -0.19720E-06  1936   0.756E-03
   1 F= -.31234966E+03 E0= -.31234966E+03  d E =-.325581E-16
  in kB      -1.72950    -2.19413    -1.68893     0.35441     0.12157    43.16571
  largest force 128.8 meV/Å
point 9
DAV:   9    -0.312388075771E+03   -0.70335E-06   -0.12907E-06  1896   0.720E-03
   1 F= -.31238808E+03 E0= -.31238808E+03  d E =-.487579E-20
  in kB      -1.89843    -2.70188    -1.89523    -0.13483    -0.31703    42.45328
  largest force 111.0 meV/Å
point 10
DAV:   8    -0.312409243822E+03   -0.11105E-05   -0.11556E-05  2856   0.145E-02
   1 F= -.31240924E+03 E0= -.31240924E+03  d E =-.431798E-21
  in kB      -2.32869    -3.05180    -1.24464     0.14926    -0.63811    42.09128
  largest force 179.1 meV/Å
point 11
DAV:   9    -0.312442947291E+03   -0.61124E-06   -0.30811E-06  2024   0.831E-03
   1 F= -.31244295E+03 E0= -.31244295E+03  d E =-.150505E-21
  in kB      -2.48415    -3.31800    -1.61452     0.07414    -0.93425    40.23960
  largest force 92.9 meV/Å
point 12
DAV:   9    -0.312464870153E+03   -0.73135E-06   -0.20387E-06  1920   0.903E-03
   1 F= -.31246487E+03 E0= -.31246487E+03  d E =-.799244E-23
  in kB      -2.54725    -1.46650    -2.19939     0.30760    -0.64379    38.33164
  largest force 82.1 meV/Å
point 13
DAV:   8    -0.312465700899E+03    0.23793E-05   -0.95560E-06  2536   0.179E-02
   1 F= -.31246570E+03 E0= -.31246570E+03  d E =-.906880E-21
  in kB      -1.94516    -1.86627    -2.81252     0.07024     0.55219    37.84113
  largest force 138.2 meV/Å
point 14
DAV:   9    -0.312440099164E+03   -0.10559E-05   -0.46354E-06  2176   0.981E-03
   1 F= -.31244010E+03 E0= -.31244010E+03  d E =-.546542E-20
  in kB      -0.72341    -0.34425    -1.16556     0.18696     1.10231    36.74905
  largest force 293.4 meV/Å
point 15
DAV:   9    -0.312479451071E+03   -0.63345E-06   -0.37350E-06  1992   0.868E-03
   1 F= -.31247945E+03 E0= -.31247945E+03  d E =-.450122E-20
  in kB      -2.16330    -2.19204    -2.41795     0.23353     0.02723    37.65201
  largest force 63.5 meV/Å
point 16
DAV:   8    -0.312481903358E+03   -0.18864E-05   -0.12811E-05  2584   0.131E-02
   1 F= -.31248190E+03 E0= -.31248190E+03  d E =-.411616E-20
  in kB      -2.53384    -1.89447    -1.90120     0.37728     0.03317    36.62092
  largest force 67.5 meV/Å
point 17
DAV:   9    -0.312477460518E+03   -0.44370E-06   -0.11881E-05  2672   0.117E-02
   1 F= -.31247746E+03 E0= -.31247746E+03  d E =-.375522E-19
  in kB      -2.27330    -1.94446    -1.87282     0.11271    -0.01682    36.33454
  largest force 143.7 meV/Å
point 18
DAV:   9    -0.312487175789E+03   -0.14540E-05   -0.10555E-05  2456   0.120E-02
   1 F= -.31248718E+03 E0= -.31248718E+03  d E =-.136713E-18
  in kB      -2.24513    -2.17978    -2.34710     0.21535     0.06847    36.69007
  largest force 31.5 meV/Å
```

The last point's cell, positions and forces are:

```
  volume of cell :      612.76
      direct lattice vectors                 reciprocal lattice vectors
     7.257147498  0.030693823  0.000144138     0.137917121 -0.028839969  0.002197559
     1.858318809  8.893085843  0.082972814    -0.000476540  0.112798540 -0.027015340
     0.325522081  2.282422982  9.524176108     0.000002064 -0.000982243  0.105231278

 POSITION                                       TOTAL-FORCE (eV/Angst)
 -----------------------------------------------------------------------------------
      5.27357      6.38092      4.27152         0.000633      0.000142      0.001859
      7.28713      8.05395      4.42647         0.002501     -0.008429      0.000090
      6.88011      2.16588      2.44674        -0.007678      0.001239     -0.003223
      5.92709      8.35676      7.13011        -0.000390     -0.006251      0.000964
      4.28795      9.52149      5.61232        -0.001091     -0.003932      0.005061
      6.64905      4.45828      3.18374         0.002456      0.002213      0.002669
      4.20765      4.46191      5.59009        -0.002611     -0.020146     -0.018565
      2.31446      3.26075      6.56550         0.007124     -0.008592     -0.010401
      6.01974      5.84328      6.65506        -0.005825     -0.002480      0.000495
      1.72855      2.82604      4.13122        -0.002667      0.007266     -0.007823
      6.28139      3.25486      6.17356        -0.001319     -0.000097     -0.000568
      1.63711      6.00244      1.69433         0.002775      0.001992      0.000622
      1.81057      1.80115      0.44746        -0.000457      0.001722      0.000704
      2.70178      8.98063      3.01932         0.009600      0.009571      0.005589
      2.25626      5.75647      6.69701         0.006425     -0.006453     -0.001009
      2.65318      6.70989      4.66720        -0.014013      0.001649      0.000343
      3.28486      2.14148      2.18639         0.000286      0.000146      0.000623
      2.42532      8.31115      7.23512        -0.002044     -0.000392      0.002600
      8.32565      9.70203      5.68364         0.004259     -0.002316     -0.002634
      3.24819      4.59795      3.08745        -0.000717      0.007148      0.001806
      7.84651      5.48005      4.89584         0.001660     -0.006892      0.000144
      4.58164      1.85692      4.20958         0.001120     -0.005388     -0.000335
      7.67359      3.71107      8.14923        -0.002491      0.001592      0.000038
      5.16258      8.43867      2.77769         0.005996     -0.004062     -0.001849
      4.18200      3.70189      8.05475         0.000374      0.002645     -0.001101
      5.36200      5.91930      1.55281         0.002108     -0.001248     -0.000455
      5.45857      1.88492      0.41520        -0.002677     -0.000660      0.000252
      7.44397      8.92134      2.17742         0.008821     -0.004997      0.002293
      8.08508      9.67297      3.82752        -0.000272     -0.002670     -0.002207
      6.04124      4.73646      5.02949        -0.002767     -0.001563      0.002165
      5.83213      8.30127      9.08966        -0.001226     -0.001425      0.000874
      5.93029      4.73858      8.16569        -0.001033      0.000389      0.003387
      2.74183      1.13382      3.72732        -0.003687     -0.000773     -0.000125
      2.40801      4.62234      5.01434         0.007853     -0.007673      0.000237
      2.18471      8.25957      9.17706         0.000672      0.002559      0.004405
      2.25071      4.60914      8.14597        -0.004793      0.012183      0.005741
      4.01433     10.03407      9.27431         0.000875     -0.000544      0.000234
      7.59218      6.50134      9.22091        -0.002679     -0.005904      0.008277
      7.69190     10.08137      8.89711        -0.003692      0.008443     -0.003467
      3.95725      6.45268      9.17834         0.002935      0.007019     -0.000672
      7.22232      0.63655      0.75787        -0.001765      0.000498     -0.000651
      1.54441      3.56898      1.94364        -0.004327     -0.007902      0.021213
      4.16107      7.12730      6.31769         0.011837      0.029186      0.001684
      6.99265      6.76030      2.79913        -0.001264      0.009082      0.002272
      0.67032      1.78796      6.82034         0.008509      0.008438     -0.004239
      3.74149      0.56636      0.67274        -0.001958     -0.000235      0.003229
      5.14376      3.55296      1.89874        -0.001958      0.000568     -0.001512
      7.89936      7.32765      6.34035        -0.005042      0.003549     -0.014073
      3.58762      6.81966      2.62268        -0.006068     -0.008281      0.004022
      4.33121      2.00783      6.52428        -0.002309      0.000068     -0.008981
 -----------------------------------------------------------------------------------
    total drift:                               -0.001018     -0.000837      0.005042
```

The levels, in eV, are:

```
on the mesh  k = 0.0000 0.5000 0.5000  highest filled 2.2790  lowest empty 5.8027
on the mesh  k = 0.3333 0.0000 0.5000  highest filled 2.1018  lowest empty 5.7438
```

The gap is 5.7438 − 2.2790 = 3.4648 eV.

Step 4:

```
point 1
DAV:  10    -0.311675733649E+03    0.17802E-05   -0.42969E-06  2208   0.116E-02
   1 F= -.31167573E+03 E0= -.31167573E+03  d E =-.189487E-15
  in kB      -2.00239    -1.28865    -2.33478     0.69873     0.14476    34.09899
  largest force 82.7 meV/Å
point 2
DAV:   8    -0.311690831071E+03    0.51057E-07   -0.13076E-05  2752   0.195E-02
   1 F= -.31169083E+03 E0= -.31169083E+03  d E =-.167472E-32
  in kB      -2.01447    -2.23535    -2.28393     0.04486     0.29325    35.99384
  largest force 41.8 meV/Å
point 3
DAV:   7    -0.311692078913E+03    0.10305E-05   -0.87170E-06  2392   0.122E-02
   1 F= -.31169208E+03 E0= -.31169208E+03  d E =-.167801E-24
  in kB      -2.16496    -2.49015    -2.24015    -0.02027     0.24180    35.94276
  largest force 28.9 meV/Å
point 4
DAV:   8    -0.311692603215E+03   -0.62134E-06   -0.58926E-06  1928   0.106E-02
   1 F= -.31169260E+03 E0= -.31169260E+03  d E =-.377117E-20
  in kB      -2.17995    -2.36166    -2.26376    -0.02398     0.09829    35.88659
  largest force 15.7 meV/Å
point 5
DAV:   6    -0.311692778801E+03    0.53877E-06   -0.25280E-06  1960   0.100E-02
   1 F= -.31169278E+03 E0= -.31169278E+03  d E =-.525810E-20
  in kB      -2.03365    -2.38676    -2.29152     0.02192     0.05558    35.97304
  largest force 9.1 meV/Å
```

The last point's cell, positions and forces are:

```
  volume of cell :      621.45
      direct lattice vectors                 reciprocal lattice vectors
     7.258658455  0.018598394  0.000234510     0.137839566 -0.028635256  0.009540892
     1.839430951  8.894429673  0.120314710    -0.000288289  0.112856613 -0.027136518
    -0.186242913  2.322810495  9.662190821     0.000000244 -0.001404609  0.103833872

 POSITION                                       TOTAL-FORCE (eV/Angst)
 -----------------------------------------------------------------------------------
      4.99891      6.50311      4.45140         0.002229     -0.000156      0.001395
      7.09911      8.06496      4.56371         0.001005     -0.001144      0.000293
      6.76956      2.11667      2.55432        -0.000353      0.000135      0.000403
      5.41884      8.39363      7.27848        -0.000120     -0.001084      0.000890
      3.87721      9.59771      5.67950        -0.000007     -0.001366      0.000938
      6.37768      4.46372      3.40176         0.000323      0.000461      0.000118
      3.74718      4.41180      5.64674        -0.001535     -0.001896      0.002672
      1.80057      3.32720      6.67263         0.000185     -0.001378      0.000084
      5.47703      5.87657      6.80678         0.001449      0.000313      0.000894
      1.69787      3.01249      4.04962        -0.000115      0.000167      0.000692
      5.80539      3.33424      6.37937         0.000388     -0.001785      0.001298
      1.59288      5.99240      1.70892         0.000955     -0.000302      0.000173
      1.84814      1.79385      0.46004         0.000265     -0.000176     -0.000013
      2.74256      9.00404      3.07172        -0.000697      0.001140     -0.001613
      1.83375      5.83571      6.81287         0.000675     -0.000609     -0.000415
      2.26042      6.51427      4.50752        -0.000440     -0.000219      0.000362
      3.34081      2.09162      2.21048         0.000408     -0.000348     -0.000388
      1.93557      8.35509      7.38724         0.000395      0.000032     -0.000556
      8.08359      9.74501      5.75312         0.000868     -0.000355     -0.000442
      3.45549      4.57907      2.89080         0.000307     -0.001274     -0.000578
      7.38281      5.50417      5.17437         0.000713     -0.000108     -0.001530
      4.30522      1.73856      4.37798        -0.000239      0.001791     -0.001878
      7.23024      3.74283      8.31987         0.000570     -0.000135      0.000554
      5.15176      8.40700      2.83276         0.000164     -0.000318     -0.000297
      3.66829      3.73974      8.19094        -0.000094     -0.000838     -0.000297
      5.44954      5.96770      1.56080         0.000922      0.000172      0.000168
      5.48392      1.85274      0.39669         0.000081     -0.000601      0.000045
      7.46434      8.78837      2.26077        -0.000102     -0.000654      0.000400
      7.80725      9.68983      3.93664         0.000890     -0.001760      0.002318
      5.55861      4.76965      5.13733         0.003624      0.000485     -0.001387
      5.34877      8.36449      9.24669         0.000629     -0.000272     -0.000977
      5.45772      4.70466      8.26244         0.001319     -0.001022      0.000428
      2.57010      1.09643      3.72462        -0.000213     -0.001360      0.000005
      1.94088      4.64576      5.17320        -0.000947      0.000938      0.000936
      1.67154      8.32349      9.33503         0.000205     -0.000017      0.000150
      1.79114      4.67024      8.29248        -0.000251     -0.000423     -0.000087
      3.50451     10.07465      9.45890         0.000601      0.001432     -0.000288
      7.10174      6.52223      9.36105        -0.000300      0.000645      0.000041
      7.19568     10.14147      8.97970         0.000049      0.006906      0.005108
      3.46045      6.51956      9.28975         0.000764     -0.000888     -0.000032
      7.24514      0.62192      0.81323        -0.000077      0.003330     -0.002673
      1.72493      3.59756      1.85503        -0.000891     -0.002588      0.001759
      3.66787      7.20853      6.41839        -0.000373     -0.002373     -0.002348
      6.97235      6.67430      3.04407        -0.002028      0.001590      0.003084
      0.20052      1.84256      7.00487        -0.000232      0.005434     -0.001418
      3.78282      0.50653      0.70376        -0.004677      0.003157      0.000099
      5.20234      3.58896      1.82287        -0.001962      0.004662      0.002106
      7.36095      7.37423      6.55405         0.002294     -0.005154     -0.007103
      3.57425      6.78371      2.63455        -0.004994     -0.003080     -0.004169
      3.83373      2.09628      6.59776        -0.001628      0.000891      0.001075
 -----------------------------------------------------------------------------------
    total drift:                               -0.000240     -0.003029      0.000267
```

The levels, in eV, are:

```
on the mesh  k = 0.0000 0.5000 0.5000  highest filled 2.1411  lowest empty 5.5536
on the mesh  k = 0.3333 0.5000 0.0000  highest filled 2.0296  lowest empty 5.4306
```

The gap is 5.4306 − 2.1411 = 3.2895 eV.

Step 5:

```
point 1
DAV:  10    -0.310723432649E+03    0.11172E-05   -0.37991E-06  2128   0.104E-02
   1 F= -.31072343E+03 E0= -.31072343E+03  d E =-.764308E-29
  in kB      -3.20923    -0.80004     4.69298    -0.11649     1.35608    57.61520
  largest force 222.8 meV/Å
point 2
DAV:  10    -0.310882175351E+03    0.43963E-06   -0.13008E-05  2784   0.171E-02
   1 F= -.31088218E+03 E0= -.31088218E+03  d E =-.110962E-25
  in kB      -1.46560    -1.62131    -0.59399     0.13800     0.32394    46.37434
  largest force 93.3 meV/Å
point 3
DAV:  11    -0.310944674503E+03   -0.91601E-06   -0.30284E-06  1952   0.774E-03
   1 F= -.31094467E+03 E0= -.31094467E+03  d E =-.113335E-27
  in kB      -0.10707    -3.87727    -3.28673     0.34655    -0.39798    38.38989
  largest force 143.5 meV/Å
point 4
DAV:   9    -0.310964736947E+03    0.13791E-05   -0.13115E-05  2680   0.163E-02
   1 F= -.31096474E+03 E0= -.31096474E+03  d E =-.315423E-18
  in kB      -2.21128    -2.68945    -3.65481     0.43470    -0.39245    34.24597
  largest force 106.1 meV/Å
point 5
DAV:   9    -0.310974056392E+03    0.68254E-06   -0.91138E-06  2376   0.960E-03
   1 F= -.31097406E+03 E0= -.31097406E+03  d E =-.368670E-19
  in kB      -2.56819    -2.24363    -3.33484     0.32458    -0.44294    33.56055
  largest force 119.4 meV/Å
point 6
DAV:   9    -0.310987107767E+03   -0.25936E-06   -0.36428E-06  2072   0.907E-03
   1 F= -.31098711E+03 E0= -.31098711E+03  d E =-.328680E-16
  in kB      -2.40565    -2.92075    -2.17788     0.20059    -0.37174    34.05114
  largest force 72.5 meV/Å
point 7
DAV:   9    -0.310997034258E+03   -0.62869E-06   -0.13490E-06  1784   0.619E-03
   1 F= -.31099703E+03 E0= -.31099703E+03  d E =-.257762E-14
  in kB      -1.57364    -2.61319    -1.84030     0.12544    -0.13666    32.29442
  largest force 85.3 meV/Å
point 8
DAV:   9    -0.311012892973E+03    0.53356E-07   -0.47036E-06  2000   0.829E-03
   1 F= -.31101289E+03 E0= -.31101289E+03  d E =-.687906E-39
  in kB      -1.93961    -2.12309    -2.36354    -0.10420    -0.14055    30.80598
  largest force 114.4 meV/Å
point 9
DAV:   9    -0.311034149869E+03   -0.19819E-06   -0.34627E-06  2080   0.800E-03
   1 F= -.31103415E+03 E0= -.31103415E+03  d E =-.840564E-33
  in kB      -2.53460    -1.71586    -2.77261    -0.31930    -0.10720    29.57181
  largest force 152.0 meV/Å
point 10
DAV:   8    -0.311054902413E+03    0.53747E-07   -0.18583E-05  2960   0.172E-02
   1 F= -.31105490E+03 E0= -.31105490E+03  d E =-.602410E-32
  in kB      -3.25150    -1.73126    -3.22585    -0.46779    -0.14500    28.75764
  largest force 165.4 meV/Å
point 11
DAV:   9    -0.311082719513E+03    0.18308E-06   -0.19667E-06  1832   0.710E-03
   1 F= -.31108272E+03 E0= -.31108272E+03  d E =-.164648E-38
  in kB      -3.82484    -2.06807    -3.02485    -0.53870    -0.00411    28.24851
  largest force 163.1 meV/Å
point 12
DAV:   8    -0.311110006549E+03   -0.21524E-05   -0.16126E-05  2992   0.167E-02
   1 F= -.31111001E+03 E0= -.31111001E+03  d E =-.744925E-37
  in kB      -4.10527    -2.49081    -3.39567    -0.74352    -0.14793    27.22932
  largest force 118.0 meV/Å
point 13
DAV:  10    -0.311141987539E+03    0.16222E-05   -0.70833E-06  2136   0.831E-03
   1 F= -.31114199E+03 E0= -.31114199E+03  d E =-.763766E-12
  in kB      -2.02544    -3.45502    -1.51640    -0.57611    -0.03633    26.68844
  largest force 255.6 meV/Å
point 14
DAV:   9    -0.311180128911E+03   -0.48680E-06   -0.28186E-06  1968   0.732E-03
   1 F= -.31118013E+03 E0= -.31118013E+03  d E =-.562494E-12
  in kB      -2.55207    -3.54039    -2.48642    -0.48644    -0.08830    25.79974
  largest force 130.8 meV/Å
point 15
DAV:   9    -0.311212174012E+03    0.57722E-06   -0.49776E-06  2072   0.110E-02
   1 F= -.31121217E+03 E0= -.31121217E+03  d E =-.124705E-13
  in kB      -2.76080    -3.63199    -2.75432    -0.39079    -0.33582    24.93344
  largest force 126.7 meV/Å
point 16
DAV:   9    -0.311243156692E+03    0.35758E-06   -0.57369E-06  2240   0.115E-02
   1 F= -.31124316E+03 E0= -.31124316E+03  d E =-.969456E-15
  in kB      -2.28732    -2.52206    -2.34456     0.17951    -0.36180    24.00727
  largest force 135.0 meV/Å
point 17
DAV:   9    -0.311270558251E+03   -0.13260E-05   -0.48924E-06  2000   0.873E-03
   1 F= -.31127056E+03 E0= -.31127056E+03  d E =-.199183E-14
  in kB      -2.21363    -3.01313    -2.52821     0.09609    -0.34045    22.74684
  largest force 113.6 meV/Å
point 18
DAV:   9    -0.311308369119E+03    0.15429E-05   -0.48222E-06  2168   0.111E-02
   1 F= -.31130837E+03 E0= -.31130837E+03  d E =-.104838E-11
  in kB      -2.29435    -3.27702    -2.85357    -0.05329    -0.37149    20.81468
  largest force 161.3 meV/Å
```

The last point's cell, positions and forces are:

```
  volume of cell :      619.65
      direct lattice vectors                 reciprocal lattice vectors
     7.228928061 -0.032639363  0.000280419     0.138207027 -0.027776659  0.016877440
     1.762743511  8.855264000  0.139008572     0.000512408  0.113253220 -0.027267450
    -0.715090605  2.340538086  9.707803980    -0.000011330 -0.001620900  0.103399871

 POSITION                                       TOTAL-FORCE (eV/Angst)
 -----------------------------------------------------------------------------------
      4.71332      6.55649      4.60234        -0.002741      0.019464     -0.006132
      7.46385      8.05933      4.82580         0.032671      0.009651      0.000158
      6.86372      2.12921      2.36656         0.011912     -0.017979     -0.003474
      4.78815      8.30999      7.36365        -0.009078     -0.002686     -0.003481
      3.42269      9.41003      5.67491        -0.042803      0.017446     -0.005763
      6.31421      4.42598      3.43759         0.054278      0.022158     -0.027652
      3.17456      4.39375      5.72195        -0.014097      0.018509     -0.003076
      1.18242      3.29420      6.73091        -0.035925     -0.009891      0.005652
      4.80271      5.80719      6.86571         0.004368      0.002447     -0.002724
      1.72739      2.91831      4.05594         0.012520     -0.029000      0.003421
      5.06561      3.31688      6.55305        -0.018329     -0.000141      0.006576
      1.54453      5.99095      1.65319         0.006010      0.007176     -0.010990
      1.85278      1.78336      0.52318        -0.001091     -0.006976      0.005055
      2.63730      8.87731      3.03420        -0.021257     -0.009977      0.006772
      1.27132      5.81783      6.85118        -0.010503     -0.003299     -0.008958
      1.78738      6.06502      4.19226        -0.001707     -0.039651     -0.000742
      3.45741      2.03498      2.34143         0.005665      0.006869      0.009859
      1.19326      8.38991      7.35576         0.003027     -0.005025      0.011712
      6.71494      2.03019      4.95223        -0.138417     -0.014710     -0.081605
      3.67012      4.49935      3.01638         0.033945      0.005462      0.028112
      6.79371      5.36088      5.36446        -0.005758      0.000479     -0.013118
      4.10818      1.35231      4.77126         0.013406     -0.036570      0.038032
      6.67170      3.71152      8.36885         0.002551     -0.007347     -0.010045
      5.04737      8.31081      2.90708        -0.010875     -0.004100     -0.012020
      3.01155      3.73087      8.29181        -0.002754      0.005113     -0.000119
      5.43802      5.97884      1.57753        -0.001018     -0.000026      0.000831
      5.42924      1.80177      0.34921         0.005710      0.004682     -0.003706
      7.32669      8.76638      2.34088        -0.001244      0.006563      0.014791
      7.73371      9.73302      3.94214         0.127395      0.069105      0.059105
      4.96469      4.63787      5.05318        -0.002958     -0.031296      0.016128
      4.73769      8.33911      9.30280         0.003986     -0.000589     -0.014354
      4.84544      4.55343      8.22791        -0.008708      0.007509      0.012181
      2.45208      0.99437      3.78930         0.001165      0.012016      0.035142
      1.34044      4.47590      5.23857        -0.019605      0.013572     -0.032884
      1.04154      8.33633      9.36316        -0.006613     -0.013307     -0.003941
      1.23561      4.68669      8.38327        -0.005191      0.002217      0.010284
      2.89834     10.07743      9.42661        -0.014155     -0.025126      0.000547
      6.51374      6.46857      9.40270         0.007760      0.021739     -0.039497
      6.52787     10.12469      9.05197        -0.003734     -0.040330     -0.000067
      2.84194      6.55239      9.37202         0.022650      0.026165      0.003723
      7.20743      0.56727      0.79404        -0.008461      0.008885      0.017258
      1.76656      3.58698      1.90457        -0.027499      0.006755      0.018113
      3.02185      7.18760      6.45251         0.001827      0.011968      0.009362
      6.93241      6.62354      3.20982         0.001234      0.010935     -0.025348
      6.73767      1.86142      7.03458         0.031319      0.019538     -0.062580
      3.74736      0.47355      0.77097         0.015287      0.004120     -0.017878
      5.27848      3.58328      1.72663         0.015204     -0.027615      0.011750
      6.59779      7.14276      6.65455        -0.028324      0.008883      0.053821
      3.49135      6.69696      2.60397        -0.002320      0.000412      0.001378
      3.07486      2.08164      6.74200         0.031275     -0.024196      0.010395
 -----------------------------------------------------------------------------------
    total drift:                                0.002988      0.004400      0.005737
```

The levels, in eV, are:

```
on the mesh  k = 0.0000 0.0000 0.0000  highest filled 2.1982  lowest empty 5.5445
on the mesh  k = 0.3333 0.5000 0.0000  highest filled 2.1067  lowest empty 5.4418
```

The gap is 5.4418 − 2.1982 = 3.2436 eV.

The table follows the longest of each kind of bond that the unstrained crystal has, which are the contacts within 1.2 times an atom's nearest distance and under 1 Å longer than the sum of the covalent radii, or else under 1.1 times that sum, counting only a cation's distances to anions. Together, the steps are:

| strain (%) | stress (GPa) | energy (meV/atom) | volume (Å³/atom) | space group | gap on the mesh (eV) | longest Ca–H (Å) | longest Ca–S (Å) | longest Mg–H (Å) | longest Mg–S (Å) |
| --- | --- | --- | --- | --- | --- | --- | --- | --- | --- |
| 0.00 | 0.000 | 0.00 | 12.192 | P1 | 3.114 | 2.488 | 3.026 | 2.190 | 2.628 |
| 5.33 | 1.922 | 3.92 | 12.204 | P1 | 3.081 | 2.506 | 3.152 | 2.218 | 2.654 |
| 10.64 | 3.607 | 15.26 | 12.235 | P1 | 3.034 | 2.584 | 3.302 | 2.313 | 2.691 |
| 15.99 | 3.669 | 25.89 | 12.255 | P1 | 3.465 | 4.166 | 3.549 | 3.475 | 2.879 |
| 21.38 | 3.597 | 41.78 | 12.429 | P1 | 3.289 | 4.388 | 3.613 | 3.740 | 2.881 |
| 26.73 | 2.081 | 49.47 | 12.393 | P1 | 3.244 | 4.471 | 3.314 | 3.607 | 2.853 |

At step 5 the atoms were still moving when the relaxation stopped, with a force of 161 meV/Å, so that row is no relaxed state. In the relaxed steps the other five stresses stay within 0.025 GPa of the unstrained cell's. The first step's rise in stress over its strain is 36.1 GPa, where the elastic tensor, calculated separately, gives 36.4 for a very small one. The work of a step is the mean of stress times volume at its two ends, times its logarithmic strain, summed over the components. Up to step 3 that comes to 29.9 meV per atom, against a rise in energy of 25.9.

The highest stress is 3.67 GPa, at step 3, so the peak lies at a strain between 10.6 and 21.4%. If the curve bends downwards, no step rises by more than the one before it, so the peak is at most 2 × 3.607 − 1.922 = 5.29 GPa. The strength is then 3.67 to 5.29 GPa. At step 4 the bond that has stretched most in proportion, which need not be the longest, is Ca–H, from 2.31 Å at rest to 4.39. By the last relaxed step a new bond has formed, Ca–H, from 4.04 Å at rest to 2.33, so the structure is rearranging and not only stretching. A contact that was no bond at rest counts as a new one once it comes from beyond 1.25 to within 1.15 times its atom's nearest distance at rest, or from beyond 1.5 to within 1.2, if it is then under 1 Å longer than the sum of the covalent radii.

### All the loads

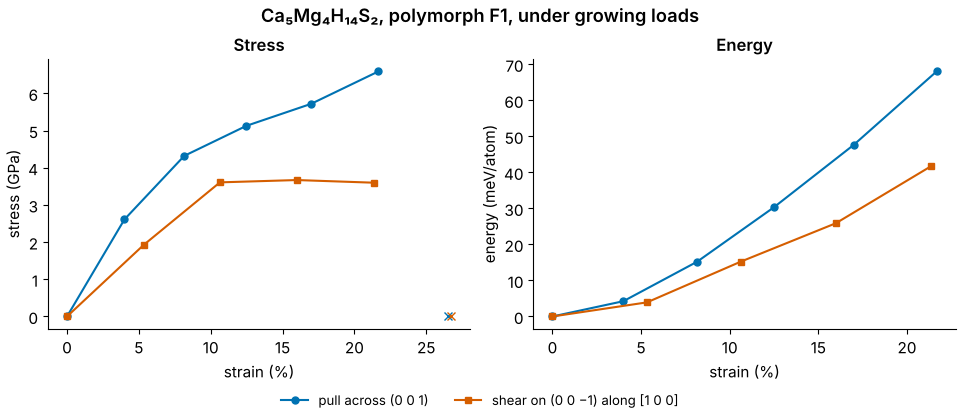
The stress (left) and the energy (right) of polymorph F1 along each load, with the other strains and the atoms relaxed at every step. A curve's peak, which lies near its highest point, is its ideal strength. A curve that ends without a peak gives only a lower bound on its strength. A cross at zero stress marks the strain of a further step, which isn't drawn since its atoms didn't settle.

In the pull across (0 0 1), the atoms were still moving when the last step stopped, with a force of 48 meV/Å. By then the volume had changed by +3.6% in that step and one Ca–H contact had come from 2.79 Å at rest to a bond's 2.30, so the structure may have been changing into another. In the shear on (0 0 −1) along [1 0 0], step 3 stopped short of the limits, with a force of 32 meV/Å. In the shear on (0 0 −1) along [1 0 0], the atoms were still moving when the last step stopped, with a force of 161 meV/Å. By then one Ca–H contact had come from 4.04 Å at rest to a bond's 2.35, so the structure may have been changing into another. These strengths are for a perfect crystal at 0 K, with its symmetry kept, and along these loads alone. The weakest direction may be another, and vibrations and flaws would lower them all. Their ranges come from the steps' size alone, and leave out the k-mesh and the functional's error.
